# Simulated properties of KTl2Zn12Ag6Au3F36, polymorph F1-3 (part 4 of 4)

The nominal charges in KTl2Zn12Ag6Au3F36 are K +1, Tl +1, Zn +2, Ag +1, Au +1 and F -1. A structure search gave the polymorphs and their orderings their names. “The learned potential” is the interatomic potential of that search. PET-MAD and PET-OMat are open learned potentials, and are named wherever they're used. These logs supplement a report on the compound, whose other calculations supply the inputs that aren't derived here.

F1-3, an ordered state, as relaxed in r²SCAN+rVV10 with no U, in fractional coordinates:
P1; a 7.419, b 9.109, c 12.890, α 102.4, β 92.4, γ 113.5
K 0.502 0.083 0.502
Tl 0.341 0.927 0.999
Tl 0.991 0.573 0.999
Zn 0.274 0.581 0.754
Zn 0.061 0.918 0.249
Zn 0.770 0.582 0.750
Zn 0.563 0.916 0.250
Zn 0.938 0.248 0.753
Zn 0.728 0.582 0.244
Zn 0.438 0.250 0.753
Zn 0.231 0.584 0.250
Zn 0.605 0.917 0.755
Zn 0.400 0.253 0.247
Zn 0.103 0.916 0.751
Zn 0.900 0.250 0.251
Ag 0.161 0.741 0.501
Ag 0.682 0.249 0.014
Ag 0.330 0.412 0.996
Ag 0.842 0.427 0.500
Ag 0.006 0.086 0.002
Ag 0.668 0.751 0.001
Au 0.338 0.419 0.500
Au 0.002 0.084 0.501
Au 0.666 0.747 0.500
F 0.600 0.366 0.647
F 0.713 0.038 0.142
F 0.994 0.877 0.093
F 0.193 0.535 0.595
F 0.567 0.678 0.737
F 0.766 0.821 0.264
F 0.486 0.305 0.407
F 0.343 0.625 0.910
F 0.623 0.463 0.859
F 0.737 0.136 0.354
F 0.023 0.678 0.229
F 0.980 0.489 0.771
F 0.264 0.029 0.648
F 0.382 0.703 0.142
F 0.662 0.519 0.087
F 0.871 0.216 0.593
F 0.231 0.340 0.736
F 0.437 0.492 0.267
F 0.132 0.953 0.408
F 0.985 0.284 0.910
F 0.289 0.129 0.860
F 0.399 0.801 0.354
F 0.694 0.344 0.229
F 0.642 0.153 0.765
F 0.934 0.696 0.646
F 0.044 0.369 0.142
F 0.348 0.215 0.091
F 0.518 0.860 0.594
F 0.896 0.007 0.731
F 0.108 0.160 0.268
F 0.809 0.631 0.405
F 0.672 0.980 0.913
F 0.952 0.797 0.858
F 0.069 0.471 0.355
F 0.357 0.013 0.234
F 0.310 0.820 0.771
K has 8 F at 2.61–2.65 Å; Tl has 10 F at 2.62–3.11 Å; Zn has 6 F at 1.96–2.08 Å; Ag has 7 or 8 F at 2.35–2.86 Å (uncounted ones from 2.82); Au has 2 F at 2.05 Å.
By those neighbours, no two K share an anion; the Tl polyhedra share faces with one another and form isolated groups; the Zn polyhedra share corners and edges with one another and form sheets; the Ag polyhedra share corners, edges and faces with one another and form isolated groups and sheets; no two Au share an anion. All the bonds between cations and anions together form a three-dimensional network.

A calculation below may use another cell or other axes, or relax the structure again.

## Dopants and hydrogen in polymorph F1-3 of KTl₂Zn₁₂Ag₆Au₃F₃₆

### The set-up

A dopant is useful if it takes a site as an ion of another charge, and leaves its spare electron or hole in a band. For each of the crystal's ions, the ion of one charge more or less that is nearest to it in tabulated radius, from a list of common dopants, was tried where one was near enough. Hydrogen, which gets into most crystals, was put between the sites.

The supercell of 120 atoms, the settings of VASP's r²SCAN+rVV10, the formation energy and the crystal's chemical potentials are those of the native point defects. There the perfect cell's energy was −1435.2602 eV, and HSE06's band edges gave E_v = 1.663 eV and a gap of 2.23 eV.

### The dopants' chemical potentials

Each dopant is as rich as it can be without forming its pure element, or one of a few of its binaries with the crystal's elements. Unlike the crystal's own competing phases, these keep their calculated energies. Its other compounds weren't calculated, and any that form first would raise its formation energy, so these values favour dissolving it. The transition levels don't depend on that. A substitute was tried ionised and neutral, and with one more carrier if the neutral one kept its first, since two carriers together can be cheaper than one.

VASP's last line for each pure dopant is this, with the cell that it's for.

```
Sc2     1 F= -.22176617E+02 E0= -.22167496E+02  d E =-.182422E-01
Ba2     1 F= -.52395586E+02 E0= -.52390781E+02  d E =-.961062E-02
Li1     1 F= -.23164474E+01 E0= -.23148490E+01  d E =-.319677E-02
Sr1     1 F= -.14837438E+02 E0= -.14833116E+02  d E =-.864406E-02
O2      1 F= -.11352063E+02 E0= -.11352063E+02  d E =-.307837E-23  mag=     2.0000
H2      1 F= -.68199768E+01 E0= -.68199768E+01  d E =-.303716E-40
```

So for each atom they have −11.0837 eV for Sc, −26.1954 eV for Ba, −2.3148 eV for Li, −14.8331 eV for Sr, −5.6760 eV for O and −3.4100 eV for H.

For the binaries it printed these.

```
Sc1F3       1 F= -.36549225E+02 E0= -.36549225E+02  d E =-.135073E-59
F2Ba1       1 F= -.44336642E+02 E0= -.44336642E+02  d E =-.361614E-43
Li1F1       1 F= -.11554531E+02 E0= -.11554531E+02  d E =-.857378E-76
Sr1F2       1 F= -.33296970E+02 E0= -.33296970E+02  d E =-.144334E-23
K2O1        1 F= -.20696145E+02 E0= -.20696145E+02  d E =-.260514E-27
K4O4        1 F= -.55334697E+02 E0= -.55334697E+02  d E =-.337866E-29
K1O2        1 F= -.20048807E+02 E0= -.20043804E+02  d E =-.100069E-01  mag=     1.0000
Tl4O2       1 F= -.22687273E+03 E0= -.22687273E+03  d E =-.256397E-26
Tl8O6       1 F= -.46774282E+03 E0= -.46774282E+03  d E =-.135431E-33
Zn2O2       1 F= -.35275505E+02 E0= -.35275505E+02  d E =-.483123E-12
O2Ag4       1 F= -.96500126E+02 E0= -.96500126E+02  d E =-.935247E-18
O2Ag6       1 F= -.13889612E+03 E0= -.13889276E+03  d E =-.672092E-02
Ag2O2       1 F= -.54335470E+02 E0= -.54331093E+02  d E =-.875395E-02
Au4O6       1 F= -.23770055E+03 E0= -.23770055E+03  d E =-.601584E-35
K1H1        1 F= -.97213915E+01 E0= -.97213915E+01  d E =-.415489E-13
F2H2        1 F= -.19069991E+02 E0= -.19069991E+02  d E =-.144227E-22
```

A binary D_m X_n with a formation energy ΔH from the pure elements allows at most Δμ(D) = (ΔH − n Δμ(X))/m.

| Binary | ΔH (eV for its formula) | Most Δμ of the dopant, fixed by the rival phases (eV) |
|---|---|---|
| ScF₃ | −16.90 | −10.89 |
| BaF₂ | −12.43 | −8.42 |
| LiF | −6.38 | −4.38 |
| SrF₂ | −12.75 | −8.74 |
| K₂O | −3.60 | 4.97 |
| KO | −2.45 | 1.84 |
| KO₂ | −2.98 | 0.65 |
| Tl₂O | −2.13 | 1.59 |
| Tl₄O₃ | −5.58 | 0.62 |
| ZnO | −3.40 | 0.11 |
| Ag₂O | −0.50 | −0.09 |
| Ag₃O | −0.66 | −0.05 |
| AgO | −0.45 | −0.25 |
| Au₂O₃ | −1.06 | −0.40 |
| KH | −0.60 | 3.68 |
| HF | −3.27 | −1.27 |

The lowest limit counts, and the pure element's is 0.

| Dopant | Δμ, fixed by the rival phases (eV) |
|---|---|
| Sc | −10.89, by ScF₃ |
| Ba | −8.42, by BaF₂ |
| Li | −4.38, by LiF |
| Sr | −8.74, by SrF₂ |
| O | −0.40, by Au₂O₃ |
| H | −1.27, by HF |

### Choosing each dopant's site

Each was first relaxed on every distinct site, neutral, in the potential PET-MAD, which returned these energies in eV. A star marks a relaxation that hadn't ended. An element's distinct sites are numbered, and so are the voids between the atoms, the widest first.

| Dopant | Sites |
|---|---|
| Sc-on-Zn substitute | Zn1 −524.560; Zn2 −524.532; Zn3 −524.685; Zn4 −524.639; Zn5 −524.563; Zn6 −524.549; Zn7 −524.696; Zn8 −524.666; Zn9 −524.599; Zn10 −524.535; Zn11 −524.684; Zn12 −524.703 |
| Ba-on-Au substitute | Au1 −520.449; Au2 −520.400; Au3 −520.483 |
| Li-on-Zn substitute | Zn1 −516.897; Zn2 −516.915; Zn3 −516.771; Zn4 −516.820; Zn5 −516.871; Zn6 −516.904; Zn7 −516.833; Zn8 −516.782; Zn9 −516.853; Zn10 −516.917; Zn11 −516.769; Zn12 −516.822 |
| Ba-on-K substitute | K1 −519.047 |
| Sr-on-Ag substitute | Ag1 −520.669; Ag2 −520.211; Ag3 −520.821; Ag4 −520.654; Ag5 −520.814; Ag6 −520.772 |
| O-on-F substitute | F1 −516.104; F2 −516.172; F3 −516.073; F4 −516.958; F5 −516.333; F6 −516.385; F7 −516.733; F8 −516.063; F9 −516.155; F10 −515.932; F11 −516.345; F12 −516.360; F13 −516.067; F14 −516.048; F15 −516.203; F16 −516.697; F17 −516.353; F18 −516.266; F19 −516.730; F20 −516.201; F21 −516.236; F22 −516.024; F23 −516.505; F24 −516.515; F25 −516.056; F26 −516.228; F27 −516.202; F28 −516.662; F29 −516.242; F30 −516.353; F31 −516.929; F32 −516.197; F33 −516.100; F34 −516.084; F35 −516.383; F36 −516.344 |
| H interstitial | void 1 −518.861; void 2 −518.870; void 3 −518.870; void 4 −518.863; void 5 −518.804; void 6 −518.803; void 7 −517.378*; void 8 −517.380* |

Together these 78 relaxations took 6 min of wall time on 60 CPU cores.

### The dopants, one by one

Each cell's orbitals, correction and error bar are found as for the native defects.

#### The Sc-on-Zn substitute, on site Zn12

##### Charge +1

VASP printed this energy after each step of the relaxation, in eV, and then these last iterations.

```
   1 F= -.14456601E+04 E0= -.14456601E+04  d E =-.702048E-23
   1 F= -.14460787E+04 E0= -.14460787E+04  d E =-.144608E+04
   2 F= -.14461358E+04 E0= -.14461358E+04  d E =-.144614E+04
   3 F= -.14461611E+04 E0= -.14461611E+04  d E =-.144616E+04
   4 F= -.14461777E+04 E0= -.14461777E+04  d E =-.144618E+04
   5 F= -.14461908E+04 E0= -.14461908E+04  d E =-.144619E+04
   6 F= -.14461965E+04 E0= -.14461965E+04  d E =-.144620E+04
   7 F= -.14462004E+04 E0= -.14462004E+04  d E =-.144620E+04
   8 F= -.14462017E+04 E0= -.14462017E+04  d E =-.144620E+04
   1 F= -.14462021E+04 E0= -.14462021E+04  d E =-.140422E-49

       N       E                     dE             d eps       ncg     rms          rms(c)
...
DAV:   3    -0.144620981411E+04    0.27732E-01   -0.96760E-02  1312   0.166E+00    0.753E-01
DAV:   4    -0.144619989793E+04    0.99162E-02   -0.96151E-02  1840   0.141E+00    0.237E-01
DAV:   5    -0.144620385812E+04   -0.39602E-02   -0.48186E-02  1120   0.423E-01    0.349E-01
DAV:   6    -0.144620237297E+04    0.14851E-02   -0.65414E-03  1592   0.222E-01    0.178E-01
DAV:   7    -0.144620206060E+04    0.31238E-03   -0.41432E-03  1472   0.210E-01    0.784E-02
DAV:   8    -0.144620211180E+04   -0.51198E-04   -0.13243E-03   992   0.151E-01
   1 F= -.14462021E+04 E0= -.14462021E+04  d E =-.140422E-49

  free  energy   TOTEN  =     -1446.20211180 eV
  energy  without entropy=    -1446.20211180  energy(sigma->0) =    -1446.20211180
```

At this charge every ion could keep its nominal one. It started from the perfect crystal's positions, slightly shaken. In 10 steps F fell by 0.54 eV, E0 ended at −1446.2021 eV, and the largest force ended at 0.025 eV/Å. Its electrons are even in number, and this run had no unpaired spins. The relaxation and the second sampling of k took 37 min of wall time on 16 CPU cores.

Its atoms are F 1 to 72, K 73 to 74, Sc 75, Zn 76 to 98, Ag 99 to 110, Au 111 to 116 and Tl 117 to 120. These are the relaxed atoms nearest to the defect, and any others that moved far.

| Atom | From the defect (Å) | Offset x, y, z (Å) | Moved (Å) |
|---|---|---|---|
| Sc75 (the defect's) | 0.00 | 0.00 0.00 0.00 | 0.03 |
| F10 | 2.02 | −0.84 −1.28 1.31 | 0.01 |
| F2 | 2.02 | −0.54 −1.44 −1.31 | 0.04 |
| F62 | 2.02 | 0.73 1.34 −1.31 | 0.03 |
| F70 | 2.03 | 0.39 1.48 1.33 | 0.03 |
| F23 | 2.03 | −1.83 0.84 −0.23 | 0.03 |
| F66 | 2.03 | 1.84 −0.81 0.28 | 0.03 |
| Zn94 | 3.11 | 1.28 2.84 0.02 | 0.06 |
| Zn90 | 3.13 | −1.30 −2.84 0.02 | 0.07 |
| Ag102 | 3.59 | −1.28 0.72 3.27 | 0.16 |
| F42 | 3.66 | 0.55 −3.61 0.21 | 0.02 |
| Ag109 | 3.66 | 1.61 −0.60 −3.23 | 0.19 |
| F54 | 3.66 | 3.08 1.96 0.25 | 0.02 |
| F47 | 3.67 | −0.60 3.61 −0.23 | 0.05 |
| Ag100 | 3.92 | −1.75 0.92 −3.38 | 0.53 |

VASP's levels round the last filled one were these, in eV.

```
 k-point     1 :       0.2300   -0.2300    0.2920
  band No.  band energies     occupation
    522       1.1564      2.00000
    523       1.1957      2.00000
    524       1.2430      2.00000
    525       1.3235      2.00000
    526       1.8845      2.00000
    527       1.9339      2.00000
    528       3.7813      0.00000
    529       3.9679      0.00000
    530       4.4044      0.00000
    531       4.4506      0.00000
    532       4.6050      0.00000
    533       4.8785      0.00000
```

The mean potential at the atoms differs from the perfect cell's so that −0.040 eV is added to each, and the perfect cell's highest filled level, 1.823 eV, is taken away. The shares are from VASP's projections on the atoms.

| Band | Level (eV) | Filling | Atoms spanned | Largest shares |
|---|---|---|---|---|
| 527 | 0.07 | 1.00 | 4.2 | Au111 29%, Au113 29%, Au112 26% |
| 528 | 1.92 | 0.00 | 35.8 | Au114 6%, Au113 6%, Au116 5% |

VASP's potentials at the atoms were these, in eV.

```
       1 -81.3309       2 -81.9524       3 -81.1168       4 -81.9901       5 -81.7451
       6 -81.9009       7 -82.0162       8 -81.0848       9 -81.3172      10 -81.9868
      11 -81.8842      12 -81.8154      13 -81.2814      14 -81.2080      15 -81.1752
      16 -82.0078      17 -81.8248      18 -81.8690      19 -82.0460      20 -81.1738
      21 -81.4025      22 -81.1940      23 -82.3130      24 -81.8451      25 -81.4323
      26 -81.3030      27 -81.1452      28 -81.8327      29 -81.8033      30 -81.8979
      31 -82.0602      32 -81.1331      33 -81.3095      34 -81.3249      35 -81.9062
      36 -81.7086      37 -81.1807      38 -81.2283      39 -81.0998      40 -82.1203
      41 -81.7943      42 -81.9631      43 -82.0214      44 -81.1314      45 -81.2187
      46 -81.2047      47 -81.8905      48 -81.7190      49 -81.1917      50 -81.4919
      51 -81.1811      52 -81.9163      53 -81.8082      54 -81.9259      55 -82.0309
      56 -81.0909      57 -81.2957      58 -81.5259      59 -81.8573      60 -81.6964
      61 -81.3463      62 -81.9700      63 -81.1227      64 -81.9248      65 -81.7248
      66 -82.4790      67 -81.9947      68 -81.1559      69 -81.3359      70 -82.0403
      71 -81.9391      72 -81.7800      73 -13.1186      74 -12.9472      75 -53.3847
      76 -40.8056      77 -41.0395      78 -40.8241      79 -40.8377      80 -40.8986
      81 -41.0106      82 -40.8614      83 -40.7795      84 -40.7919      85 -41.0032
      86 -40.7809      87 -40.8790      88 -40.9559      89 -40.7567      90 -41.2131
      91 -40.7995      92 -40.9549      93 -40.7648      94 -41.1531      95 -40.8779
      96 -41.0201      97 -40.8035      98 -40.7462      99 -79.4843     100 -80.1413
     101 -79.2977     102 -79.7121     103 -79.3125     104 -79.4202     105 -79.6193
     106 -80.1696     107 -79.2909     108 -79.4778     109 -79.3951     110 -79.4606
     111 -75.0357     112 -75.0331     113 -75.0397     114 -75.0997     115 -75.1061
     116 -75.0573     117 -91.9865     118 -91.9791     119 -91.9866     120 -91.9817
```

The point-charge model gives +0.157 eV for the images. Beyond 4.58 Å the 87 far atoms' potentials differ from the model's by −0.036 V, with a scatter of 0.053 V. So E_corr = 0.157 − (+1)(−0.036) = +0.193 eV.

E_defect − E_perfect = −1446.2021 − (−1435.2602) = −10.942 eV.

With the second sampling of k the same atoms gave this.

```
   1 F= -.14462216E+04 E0= -.14462216E+04  d E =-.174480E-11
```

There the difference is −1446.2216 − (−1435.2788) = −10.943 eV. The error bar is √(0.001² + 0.053² + 0.001²), which is rounded to 0.05 eV.

Against the pure elements, with E_F = 0, E_f = −10.942 + (0.193) + (−8.562) − (−11.084) + (+1)(1.663) = −6.56 ± 0.05 eV. It becomes −6.56 + (−3.51) − (−10.89) = 0.81 eV when fixed by the rival phases.

##### Charge 0

VASP printed this energy after each step of the relaxation, in eV, and then these last iterations.

```
   1 F= -.14417480E+04 E0= -.14417476E+04  d E =-.898430E-03  mag=     0.9889
   1 F= -.14424230E+04 E0= -.14424228E+04  d E =-.144242E+04  mag=     0.9890
   2 F= -.14424590E+04 E0= -.14424589E+04  d E =-.144246E+04  mag=     0.9937
   3 F= -.14424636E+04 E0= -.14424636E+04  d E =-.144246E+04  mag=     0.9966
   4 F= -.14424437E+04 E0= -.14424437E+04  d E =-.144244E+04  mag=     0.9988
   5 F= -.14424620E+04 E0= -.14424620E+04  d E =-.144246E+04  mag=     0.9991
   6 F= -.14421385E+04 E0= -.14421383E+04  d E =-.144214E+04  mag=     0.9900
   7 F= -.14424708E+04 E0= -.14424707E+04  d E =-.144247E+04  mag=     0.9985
   8 F= -.14424567E+04 E0= -.14424566E+04  d E =-.144246E+04  mag=     0.9979
   9 F= -.14424709E+04 E0= -.14424709E+04  d E =-.144247E+04  mag=     0.9984
  10 F= -.14423423E+04 E0= -.14423423E+04  d E =-.144234E+04  mag=     0.9999
  11 F= -.14424695E+04 E0= -.14424695E+04  d E =-.144247E+04  mag=     0.9996
  12 F= -.14424593E+04 E0= -.14424593E+04  d E =-.144246E+04  mag=     0.9997
  13 F= -.14424612E+04 E0= -.14424612E+04  d E =-.144246E+04  mag=     0.9998
  14 F= -.14419330E+04 E0= -.14419330E+04  d E =-.144193E+04  mag=     1.0000
   1 F= -.14424622E+04 E0= -.14424622E+04  d E =-.963496E-05  mag=     0.9998

       N       E                     dE             d eps       ncg     rms          rms(c)
DAV:   1    -0.144246214546E+04   -0.14425E+04   -0.77527E-04  1200   0.661E-02    0.275E-02
DAV:   2    -0.144246216358E+04   -0.18118E-04   -0.12819E-04  1144   0.426E-02    0.243E-02
DAV:   3    -0.144246216934E+04   -0.57695E-05   -0.46323E-05  1152   0.200E-02
   1 F= -.14424622E+04 E0= -.14424622E+04  d E =-.963496E-05  mag=     0.9998

  free  energy   TOTEN  =     -1442.46216934 eV
  energy  without entropy=    -1442.46215971  energy(sigma->0) =    -1442.46216453
```

It started from PET-MAD's structure, with the bonds round one or two ions bent to hold the extra charge, slightly shaken. In 16 steps F fell by 0.71 eV, E0 ended at −1442.4622 eV, and the largest force ended at 0.360 eV/Å. The cell's moment is 1.00 μB. The relaxation and the second sampling of k took 105 min of wall time on 16 CPU cores.

Its atoms are F 1 to 72, K 73 to 74, Sc 75, Zn 76 to 98, Ag 99 to 110, Au 111 to 116 and Tl 117 to 120. These are the relaxed atoms nearest to the defect, and any others that moved far or hold much spin, with the moments that VASP found in their spheres.

| Atom | From the defect (Å) | Offset x, y, z (Å) | Moved (Å) | Moment (μB) |
|---|---|---|---|---|
| Sc75 (the defect's) | 0.00 | 0.00 0.00 0.00 | 0.08 | 0.00 |
| F10 | 2.00 | −0.85 −1.29 1.27 | 0.08 | 0.00 |
| F70 | 2.01 | 0.41 1.50 1.28 | 0.07 | 0.00 |
| F66 | 2.03 | 1.85 −0.78 0.25 | 0.07 | 0.00 |
| F2 | 2.03 | −0.51 −1.42 −1.36 | 0.09 | 0.00 |
| F23 | 2.03 | −1.81 0.86 −0.34 | 0.10 | 0.00 |
| F62 | 2.04 | 0.73 1.33 −1.36 | 0.10 | 0.00 |
| Zn90 | 3.11 | −1.31 −2.82 −0.05 | 0.11 | 0.00 |
| Zn94 | 3.12 | 1.27 2.85 −0.03 | 0.05 | 0.00 |
| Ag102 | 3.60 | −1.36 0.82 3.23 | 0.22 | 0.03 |
| F42 | 3.61 | 0.55 −3.57 0.14 | 0.02 | 0.00 |
| F35 | 3.65 | −3.12 −1.88 −0.26 | 0.08 | 0.00 |
| F54 | 3.68 | 3.08 2.00 0.19 | 0.04 | 0.00 |
| Ag109 | 3.68 | 1.59 −0.53 −3.28 | 0.18 | 0.00 |
| Ag100 | 3.97 | −1.75 0.98 −3.42 | 0.51 | 0.00 |

VASP's levels round the last filled one were these, in eV.

```
 spin component 1
 k-point     1 :       0.2300   -0.2300    0.2920
  band No.  band energies     occupation
    523       1.1581      1.00000
    524       1.2047      1.00000
    525       1.2887      1.00000
    526       1.8552      1.00000
    527       1.9415      1.00000
    528       3.6129      0.99991
    529       3.8404      0.00000
    530       4.3037      0.00000
    531       4.3682      0.00000
    532       4.4814      0.00000
    533       4.7255      0.00000
    534       4.8457      0.00000
 spin component 2
 k-point     1 :       0.2300   -0.2300    0.2920
  band No.  band energies     occupation
    522       1.1245      1.00000
    523       1.1602      1.00000
    524       1.2066      1.00000
    525       1.2911      1.00000
    526       1.8947      1.00000
    527       2.0722      1.00000
    528       3.7192      0.00009
    529       3.9137      0.00000
    530       4.3713      0.00000
    531       4.4038      0.00000
    532       4.5311      0.00000
    533       4.8229      0.00000
```

The mean potential at the atoms differs from the perfect cell's so that −0.050 eV is added to each, and the perfect cell's highest filled level, 1.823 eV, is taken away. The shares are from VASP's projections on the atoms.

| Spin | Band | Level (eV) | Filling | Atoms spanned | Largest shares |
|---|---|---|---|---|---|
| up | 528 | 1.74 | 1.00 | 23.3 | Au113 12%, Au111 11%, Au112 7% |
| up | 529 | 1.97 | 0.00 | 29.5 | Au114 10%, Au116 9%, Au111 5% |
| down | 527 | 0.20 | 1.00 | 3.9 | Au113 31%, Au111 30%, Au112 25% |
| down | 528 | 1.85 | 0.00 | 31.6 | Au113 8%, Au111 7%, Au114 6% |

The orbital that holds the electron, or part of it, spans 23.3 atoms and lies near the conduction band's edge, so the electron has gone to the band. From this start the defect doesn't localise that carrier, so this isn't counted as a charge state of its own. The carrier is taken as free, which leaves out any weaker binding.

##### Its transition levels

Only charge +1 counts as a state of its own, so no level is found.

#### The Ba-on-Au substitute, on site Au3

##### Charge +1

VASP printed this energy after each step of the relaxation, in eV, and then these last iterations.

```
   1 F= -.14172767E+04 E0= -.14172767E+04  d E =-.253419E-15
   1 F= -.14198425E+04 E0= -.14198425E+04  d E =-.141984E+04
   2 F= -.14203946E+04 E0= -.14203946E+04  d E =-.142039E+04
   3 F= -.14204984E+04 E0= -.14204984E+04  d E =-.142050E+04
   4 F= -.14206029E+04 E0= -.14206029E+04  d E =-.142060E+04
   5 F= -.14206285E+04 E0= -.14206285E+04  d E =-.142063E+04
   6 F= -.14206377E+04 E0= -.14206377E+04  d E =-.142064E+04
   7 F= -.14206434E+04 E0= -.14206434E+04  d E =-.142064E+04
   8 F= -.14206450E+04 E0= -.14206450E+04  d E =-.142065E+04
   9 F= -.14206472E+04 E0= -.14206472E+04  d E =-.142065E+04
  10 F= -.14206484E+04 E0= -.14206484E+04  d E =-.142065E+04
   1 F= -.14206496E+04 E0= -.14206496E+04  d E =-.593150E-34

       N       E                     dE             d eps       ncg     rms          rms(c)
...
DAV:   6    -0.142065418650E+04    0.35422E-02   -0.88027E-03  1432   0.221E-01    0.481E-01
DAV:   7    -0.142065058155E+04    0.36050E-02   -0.12258E-02  1528   0.336E-01    0.188E-01
DAV:   8    -0.142065006514E+04    0.51641E-03   -0.83531E-03  1472   0.246E-01    0.125E-01
DAV:   9    -0.142064950129E+04    0.56385E-03   -0.60196E-04   688   0.251E-01    0.120E-01
DAV:  10    -0.142064951494E+04   -0.13644E-04   -0.47224E-03  1400   0.172E-01    0.104E-01
DAV:  11    -0.142064955411E+04   -0.39169E-04   -0.10857E-03   880   0.639E-02
   1 F= -.14206496E+04 E0= -.14206496E+04  d E =-.593150E-34

  free  energy   TOTEN  =     -1420.64955411 eV
  energy  without entropy=    -1420.64955411  energy(sigma->0) =    -1420.64955411
```

At this charge every ion could keep its nominal one. It started from the perfect crystal's positions, slightly shaken. In 12 steps F fell by 3.37 eV, E0 ended at −1420.6496 eV, and the largest force ended at 0.032 eV/Å. Its electrons are even in number, and this run had no unpaired spins. The relaxation and the second sampling of k took 31 min of wall time on 16 CPU cores.

Its atoms are F 1 to 72, K 73 to 74, Zn 75 to 98, Ag 99 to 110, Ba 111, Au 112 to 116 and Tl 117 to 120. These are the relaxed atoms nearest to the defect, and any others that moved far.

| Atom | From the defect (Å) | Offset x, y, z (Å) | Moved (Å) |
|---|---|---|---|
| Ba111 (the defect's) | 0.00 | 0.00 0.00 0.00 | 0.09 |
| F31 | 2.48 | 1.85 −0.95 −1.35 | 0.48 |
| F28 | 2.48 | −2.02 0.64 1.30 | 0.41 |
| F25 | 2.68 | 1.87 −0.92 1.69 | 0.20 |
| F22 | 2.72 | −1.97 0.83 −1.68 | 0.24 |
| F65 | 2.99 | 0.43 1.32 2.65 | 0.28 |
| F6 | 3.04 | 0.59 1.24 −2.71 | 0.25 |
| F18 | 3.10 | −0.61 −1.38 −2.70 | 0.24 |
| F5 | 3.16 | −0.74 −1.34 2.77 | 0.22 |
| Au113 | 3.17 | 1.24 2.91 0.03 | 0.16 |
| Au112 | 3.19 | −1.38 −2.87 0.02 | 0.11 |
| F55 | 3.48 | 2.67 1.96 −1.08 | 0.06 |
| Zn80 | 3.55 | 1.28 −0.68 −3.25 | 0.19 |
| Zn83 | 3.57 | −1.46 0.59 3.20 | 0.18 |

VASP's levels round the last filled one were these, in eV.

```
 k-point     1 :       0.2300   -0.2300    0.2920
  band No.  band energies     occupation
    522       1.1462      2.00000
    523       1.1543      2.00000
    524       1.2011      2.00000
    525       1.2349      2.00000
    526       1.3228      2.00000
    527       1.8526      2.00000
    528       3.7242      0.00000
    529       3.9272      0.00000
    530       4.3554      0.00000
    531       4.4463      0.00000
    532       4.5529      0.00000
    533       4.8431      0.00000
```

The mean potential at the atoms differs from the perfect cell's so that −0.048 eV is added to each, and the perfect cell's highest filled level, 1.823 eV, is taken away. The shares are from VASP's projections on the atoms.

| Band | Level (eV) | Filling | Atoms spanned | Largest shares |
|---|---|---|---|---|
| 527 | −0.02 | 1.00 | 4.1 | Au116 29%, Au114 29%, Au115 27% |
| 528 | 1.85 | 0.00 | 29.1 | Au112 9%, Au113 9%, Au116 6% |

VASP's potentials at the atoms were these, in eV.

```
       1 -81.2459       2 -81.2746       3 -81.1959       4 -82.3099       5 -81.9020
       6 -81.9816       7 -82.2517       8 -81.2129       9 -81.2750      10 -81.2697
      11 -81.8158      12 -81.7821      13 -81.2629      14 -81.3985      15 -81.3190
      16 -82.0783      17 -81.9245      18 -81.9501      19 -82.0398      20 -81.1477
      21 -81.3072      22 -81.5898      23 -81.8570      24 -81.7926      25 -81.6643
      26 -81.3423      27 -81.1361      28 -81.1073      29 -81.7294      30 -81.9576
      31 -81.2973      32 -81.2795      33 -81.4540      34 -81.4035      35 -81.8075
      36 -81.8037      37 -81.1599      38 -81.3521      39 -81.1378      40 -82.1961
      41 -81.7277      42 -81.7737      43 -82.0758      44 -81.1223      45 -81.2301
      46 -81.3481      47 -81.8731      48 -81.7528      49 -81.0997      50 -81.2541
      51 -81.1599      52 -82.2692      53 -81.8071      54 -81.7158      55 -82.2771
      56 -81.1890      57 -81.2235      58 -81.2790      59 -81.7916      60 -81.8481
      61 -81.3911      62 -81.3175      63 -81.0938      64 -82.0177      65 -81.9436
      66 -81.8141      67 -82.1196      68 -81.1691      69 -81.2631      70 -81.3199
      71 -81.7960      72 -81.7666      73 -13.1180      74 -13.1278      75 -40.9894
      76 -40.8533      77 -40.9324      78 -41.0233      79 -40.8657      80 -41.0013
      81 -40.8547      82 -40.9780      83 -40.9336      84 -41.0267      85 -40.7625
      86 -40.7645      87 -40.8375      88 -41.0302      89 -40.7326      90 -40.8330
      91 -41.0152      92 -40.8653      93 -40.7470      94 -40.7776      95 -40.8467
      96 -40.8631      97 -40.9715      98 -40.8558      99 -79.5537     100 -80.1799
     101 -79.2945     102 -79.6316     103 -79.3548     104 -79.4831     105 -79.6655
     106 -80.2085     107 -79.2602     108 -79.6189     109 -79.2936     110 -79.3196
     111 -41.5721     112 -75.7456     113 -75.7426     114 -75.1167     115 -75.1124
     116 -75.1255     117 -91.9964     118 -91.9930     119 -92.0404     120 -92.0215
```

The point-charge model gives +0.157 eV for the images. Beyond 4.58 Å the 88 far atoms' potentials differ from the model's by −0.026 V, with a scatter of 0.046 V. So E_corr = 0.157 − (+1)(−0.026) = +0.183 eV.

E_defect − E_perfect = −1420.6496 − (−1435.2602) = 14.611 eV.

With the second sampling of k the same atoms gave this.

```
   1 F= -.14204850E+04 E0= -.14204850E+04  d E =-.112086E-22
```

There the difference is −1420.4850 − (−1435.2788) = 14.794 eV. The error bar is √(0.183² + 0.046² + 0.001²), which is rounded to 0.19 eV.

Against the pure elements, with E_F = 0, E_f = 14.611 + (0.183) + (−50.383) − (−26.195) + (+1)(1.663) = −7.73 ± 0.19 eV. It becomes −7.73 + (0.07) − (−8.42) = 0.76 eV when fixed by the rival phases.

##### Charge 0

VASP printed this energy after each step of the relaxation, in eV, and then these last iterations.

```
   1 F= -.14166069E+04 E0= -.14166068E+04  d E =-.233664E-03  mag=    -0.9963
   1 F= -.14168971E+04 E0= -.14168971E+04  d E =-.141690E+04  mag=    -0.9995
   2 F= -.14169668E+04 E0= -.14169668E+04  d E =-.141697E+04  mag=    -1.0000
   3 F= -.14170251E+04 E0= -.14170251E+04  d E =-.141703E+04  mag=    -1.0000
   4 F= -.14170901E+04 E0= -.14170901E+04  d E =-.141709E+04  mag=    -1.0000
   5 F= -.14171182E+04 E0= -.14171182E+04  d E =-.141712E+04  mag=    -1.0000
   6 F= -.14171594E+04 E0= -.14171594E+04  d E =-.141716E+04  mag=    -1.0000
   7 F= -.14171803E+04 E0= -.14171803E+04  d E =-.141718E+04  mag=    -1.0000
   8 F= -.14172071E+04 E0= -.14172071E+04  d E =-.141721E+04  mag=    -1.0000
   9 F= -.14172404E+04 E0= -.14172404E+04  d E =-.141724E+04  mag=    -1.0000
  10 F= -.14173240E+04 E0= -.14173240E+04  d E =-.141732E+04  mag=    -1.0000
  11 F= -.14174335E+04 E0= -.14174335E+04  d E =-.141743E+04  mag=    -1.0000
  12 F= -.14174620E+04 E0= -.14174620E+04  d E =-.141746E+04  mag=    -1.0000
  13 F= -.14176240E+04 E0= -.14176240E+04  d E =-.141762E+04  mag=    -1.0000
  14 F= -.14176558E+04 E0= -.14176558E+04  d E =-.141766E+04  mag=    -1.0000
  15 F= -.14177039E+04 E0= -.14177039E+04  d E =-.141770E+04  mag=    -1.0000
  16 F= -.14177354E+04 E0= -.14177354E+04  d E =-.141774E+04  mag=    -1.0000
  17 F= -.14177457E+04 E0= -.14177457E+04  d E =-.141775E+04  mag=    -1.0000
  18 F= -.14177677E+04 E0= -.14177677E+04  d E =-.141777E+04  mag=    -1.0000
  19 F= -.14177698E+04 E0= -.14177698E+04  d E =-.141777E+04  mag=    -1.0000
  20 F= -.14177929E+04 E0= -.14177929E+04  d E =-.141779E+04  mag=    -1.0000
  21 F= -.14177716E+04 E0= -.14177716E+04  d E =-.141777E+04  mag=    -1.0000
  22 F= -.14178024E+04 E0= -.14178024E+04  d E =-.141780E+04  mag=    -1.0000
  23 F= -.14178084E+04 E0= -.14178084E+04  d E =-.141781E+04  mag=    -1.0000
  24 F= -.14178064E+04 E0= -.14178064E+04  d E =-.141781E+04  mag=    -1.0000
  25 F= -.14177995E+04 E0= -.14177995E+04  d E =-.141780E+04  mag=    -1.0000
  26 F= -.14178059E+04 E0= -.14178059E+04  d E =-.141781E+04  mag=    -1.0000
  27 F= -.14176210E+04 E0= -.14176210E+04  d E =-.141762E+04  mag=    -1.0000
  28 F= -.14178134E+04 E0= -.14178134E+04  d E =-.141781E+04  mag=    -1.0000
  29 F= -.14178134E+04 E0= -.14178134E+04  d E =-.141781E+04  mag=    -1.0000
  30 F= -.14178116E+04 E0= -.14178116E+04  d E =-.141781E+04  mag=    -1.0000
   1 F= -.14178144E+04 E0= -.14178144E+04  d E =-.170035E-11  mag=    -1.0000
   1 F= -.14177831E+04 E0= -.14177831E+04  d E =-.110357E-13  mag=    -1.0000
   1 F= -.14178191E+04 E0= -.14178191E+04  d E =-.547645E-15  mag=    -1.0000

       N       E                     dE             d eps       ncg     rms          rms(c)
DAV:   1    -0.141781912068E+04   -0.14178E+04   -0.22763E-04  1152   0.387E-02    0.228E-02
DAV:   2    -0.141781912366E+04   -0.29744E-05   -0.61202E-05  1104   0.181E-02    0.169E-02
DAV:   3    -0.141781912569E+04   -0.20321E-05   -0.18897E-05  1104   0.749E-03
   1 F= -.14178191E+04 E0= -.14178191E+04  d E =-.547645E-15  mag=    -1.0000

  free  energy   TOTEN  =     -1417.81912569 eV
  energy  without entropy=    -1417.81912569  energy(sigma->0) =    -1417.81912569
```

It has 1 electron more than the nominal charges would give. It started from PET-MAD's structure, with the bonds round one or two ions bent to hold the extra charge, slightly shaken. In 34 steps F fell by 1.21 eV, E0 ended at −1417.8191 eV, and the largest force ended at 0.061 eV/Å. The cell's moment is −1.00 μB. The relaxation and the second sampling of k took 107 min of wall time on 16 CPU cores.

Its atoms are F 1 to 72, K 73 to 74, Zn 75 to 98, Ag 99 to 110, Ba 111, Au 112 to 116 and Tl 117 to 120. These are the relaxed atoms nearest to the defect, and any others that moved far or hold much spin, with the moments that VASP found in their spheres.

| Atom | From the defect (Å) | Offset x, y, z (Å) | Moved (Å) | Moment (μB) |
|---|---|---|---|---|
| Ba111 (the defect's) | 0.00 | 0.00 0.00 0.00 | 1.29 | 0.00 |
| F31 | 2.55 | 1.06 −1.91 −1.33 | 0.17 | 0.00 |
| F28 | 2.56 | −2.24 −0.44 1.17 | 0.14 | 0.00 |
| F55 | 2.62 | 2.15 0.82 −1.25 | 0.05 | −0.01 |
| F52 | 2.68 | −0.97 2.22 1.16 | 0.32 | −0.03 |
| F25 | 2.81 | 1.24 −1.92 1.63 | 0.29 | 0.00 |
| F65 | 2.81 | −0.04 0.25 2.80 | 0.07 | 0.00 |
| F6 | 2.91 | 0.06 0.19 −2.91 | 0.15 | 0.00 |
| F22 | 3.01 | −2.41 −0.26 −1.79 | 0.31 | 0.00 |
| F13 | 3.06 | 2.45 0.75 1.68 | 0.28 | 0.00 |
| Au113 | 3.25 | 0.68 3.16 −0.34 | 1.51 | −0.17 |
| F46 | 3.27 | −1.23 2.41 −1.83 | 0.25 | −0.01 |
| Ag105 | 3.50 | 3.25 −1.27 −0.26 | 0.26 | 0.00 |
| Au112 | 3.57 | −1.45 −3.26 0.02 | 0.73 | −0.31 |
| F4 | 4.60 | −3.33 −2.91 1.27 | 0.36 | −0.07 |

These pairs are much closer than any of their kind in the perfect crystal: Au–Ag at 2.79 Å.

VASP's levels round the last filled one were these, in eV.

```
 spin component 1
 k-point     1 :       0.2300   -0.2300    0.2920
  band No.  band energies     occupation
    522       1.0454      1.00000
    523       1.0992      1.00000
    524       1.1584      1.00000
    525       1.2399      1.00000
    526       1.2697      1.00000
    527       1.8104      1.00000
    528       2.9137      0.00000
    529       3.7822      0.00000
    530       4.1928      0.00000
    531       4.3141      0.00000
    532       4.4159      0.00000
    533       4.6644      0.00000
 spin component 2
 k-point     1 :       0.2300   -0.2300    0.2920
  band No.  band energies     occupation
    523       1.0448      1.00000
    524       1.0985      1.00000
    525       1.1575      1.00000
    526       1.2678      1.00000
    527       1.8090      1.00000
    528       2.3886      1.00000
    529       3.7447      0.00000
    530       4.0888      0.00000
    531       4.2537      0.00000
    532       4.3982      0.00000
    533       4.6248      0.00000
    534       4.7747      0.00000
```

The mean potential at the atoms differs from the perfect cell's so that −0.058 eV is added to each, and the perfect cell's highest filled level, 1.823 eV, is taken away. The shares are from VASP's projections on the atoms.

| Spin | Band | Level (eV) | Filling | Atoms spanned | Largest shares |
|---|---|---|---|---|---|
| up | 527 | −0.07 | 1.00 | 4.1 | Au116 31%, Au114 28%, Au115 26% |
| up | 528 | 1.03 | 0.00 | 5.3 | Au112 34%, Au113 24%, F7 7% |
| down | 528 | 0.51 | 1.00 | 5.4 | Au112 33%, Au113 25%, F4 8% |
| down | 529 | 1.86 | 0.00 | 26.1 | Au114 11%, Au116 8%, Au115 6% |

E_defect − E_perfect = −1417.8191 − (−1435.2602) = 17.441 eV.

With the second sampling of k the same atoms gave this.

```
   1 F= -.14178076E+04 E0= -.14178076E+04  d E =-.106934E-25  mag=    -1.0000
```

There the difference is −1417.8076 − (−1435.2788) = 17.471 eV. The error bar is √(0.030² + 0.002²), which is rounded to 0.03 eV.

Against the pure elements, with E_F = 0, E_f = 17.441 + (−50.383) − (−26.195) = −6.75 ± 0.03 eV. It becomes −6.75 + (0.07) − (−8.42) = 1.74 eV when fixed by the rival phases.

##### Charge −1

VASP printed this energy after each step of the relaxation, in eV, and then these last iterations.

```
   1 F= -.14146246E+04 E0= -.14146246E+04  d E =-.263851E-23
   1 F= -.14150184E+04 E0= -.14150184E+04  d E =-.141502E+04
   2 F= -.14151499E+04 E0= -.14151499E+04  d E =-.141515E+04
   3 F= -.14152559E+04 E0= -.14152559E+04  d E =-.141526E+04
   4 F= -.14153401E+04 E0= -.14153401E+04  d E =-.141534E+04
   5 F= -.14153899E+04 E0= -.14153899E+04  d E =-.141539E+04
   6 F= -.14154122E+04 E0= -.14154122E+04  d E =-.141541E+04
   7 F= -.14154118E+04 E0= -.14154118E+04  d E =-.141541E+04
   8 F= -.14154435E+04 E0= -.14154435E+04  d E =-.141544E+04
   9 F= -.14154566E+04 E0= -.14154566E+04  d E =-.141546E+04
  10 F= -.14154770E+04 E0= -.14154770E+04  d E =-.141548E+04
  11 F= -.14155029E+04 E0= -.14155029E+04  d E =-.141550E+04
  12 F= -.14154991E+04 E0= -.14154991E+04  d E =-.141550E+04
  13 F= -.14155715E+04 E0= -.14155715E+04  d E =-.141557E+04
  14 F= -.14156167E+04 E0= -.14156167E+04  d E =-.141562E+04
  15 F= -.14156604E+04 E0= -.14156604E+04  d E =-.141566E+04
  16 F= -.14156984E+04 E0= -.14156984E+04  d E =-.141570E+04
  17 F= -.14157159E+04 E0= -.14157159E+04  d E =-.141572E+04
  18 F= -.14157261E+04 E0= -.14157261E+04  d E =-.141573E+04
  19 F= -.14157359E+04 E0= -.14157359E+04  d E =-.141574E+04
  20 F= -.14157403E+04 E0= -.14157403E+04  d E =-.141574E+04
  21 F= -.14157441E+04 E0= -.14157441E+04  d E =-.141574E+04
  22 F= -.14157457E+04 E0= -.14157457E+04  d E =-.141575E+04
  23 F= -.14157481E+04 E0= -.14157481E+04  d E =-.141575E+04
   1 F= -.14157482E+04 E0= -.14157482E+04  d E =-.912289E-41

       N       E                     dE             d eps       ncg     rms          rms(c)
...
DAV:   8    -0.141574883425E+04    0.10497E-02   -0.25275E-02  1528   0.464E-01    0.227E-01
DAV:   9    -0.141574970373E+04   -0.86948E-03   -0.12343E-02  1464   0.310E-01    0.316E-01
DAV:  10    -0.141574883672E+04    0.86701E-03   -0.63446E-03  1432   0.197E-01    0.227E-01
DAV:  11    -0.141574843492E+04    0.40179E-03   -0.14874E-03  1056   0.158E-01    0.152E-01
DAV:  12    -0.141574818006E+04    0.25486E-03   -0.30597E-03  1208   0.146E-01    0.663E-02
DAV:  13    -0.141574819405E+04   -0.13992E-04   -0.96407E-04   768   0.760E-02
   1 F= -.14157482E+04 E0= -.14157482E+04  d E =-.912289E-41

  free  energy   TOTEN  =     -1415.74819405 eV
  energy  without entropy=    -1415.74819405  energy(sigma->0) =    -1415.74819405
```

It has 2 electrons more than the nominal charges would give. It started from the neutral state's atoms. In 25 steps F fell by 1.12 eV, E0 ended at −1415.7482 eV, and the largest force ended at 0.054 eV/Å. Its electrons are even in number, and this run had no unpaired spins. The relaxation and the second sampling of k took 62 min of wall time on 16 CPU cores.

Its atoms are F 1 to 72, K 73 to 74, Zn 75 to 98, Ag 99 to 110, Ba 111, Au 112 to 116 and Tl 117 to 120. These are the relaxed atoms nearest to the defect, and any others that moved far.

| Atom | From the defect (Å) | Offset x, y, z (Å) | Moved (Å) |
|---|---|---|---|
| Ba111 (the defect's) | 0.00 | 0.00 0.00 0.00 | 1.59 |
| F55 | 2.57 | 2.19 0.42 −1.27 | 0.22 |
| F28 | 2.59 | −2.20 −0.49 1.29 | 0.37 |
| F31 | 2.62 | 0.67 −2.16 −1.32 | 0.20 |
| F52 | 2.63 | −0.88 2.15 1.22 | 0.14 |
| F65 | 2.88 | −0.12 0.03 2.88 | 0.08 |
| F13 | 2.90 | 2.30 0.52 1.68 | 0.34 |
| F6 | 2.92 | 0.03 −0.03 −2.92 | 0.16 |
| F25 | 2.93 | 1.14 −2.15 1.64 | 0.33 |
| F46 | 3.04 | −1.23 2.15 −1.77 | 0.33 |
| F22 | 3.10 | −2.45 −0.49 −1.83 | 0.35 |
| Ag105 | 3.52 | 3.13 −1.58 −0.27 | 0.27 |
| Au112 | 3.56 | −1.18 −3.33 −0.41 | 1.18 |
| Au113 | 3.56 | 0.80 3.45 0.34 | 2.11 |
| Ag99 | 3.98 | −3.50 −1.90 −0.07 | 1.02 |
| F60 | 4.54 | −2.61 1.18 3.52 | 0.35 |
| F7 | 5.24 | 0.21 −4.99 −1.58 | 0.72 |
| F48 | 5.43 | −1.38 3.84 3.58 | 0.31 |
| F4 | 5.46 | −4.21 −2.99 1.77 | 1.08 |
| F23 | 5.52 | 1.29 −3.86 −3.73 | 0.33 |
| F36 | 5.54 | −3.86 −1.50 3.68 | 0.43 |
| F10 | 6.85 | 6.20 2.14 −1.96 | 0.32 |
| F61 | 6.95 | −2.70 6.15 1.80 | 0.49 |

These pairs are much closer than any of their kind in the perfect crystal: Au–Au at 2.51 Å, Ag–Au at 2.75 Å, Au–Ag at 2.84 Å and Ag–Au at 3.00 Å.

VASP's levels round the last filled one were these, in eV.

```
 k-point     1 :       0.2300   -0.2300    0.2920
  band No.  band energies     occupation
    523       1.1770      2.00000
    524       1.2384      2.00000
    525       1.2557      2.00000
    526       1.4787      2.00000
    527       1.8552      2.00000
    528       2.0332      2.00000
    529       3.7301      0.00000
    530       4.2240      0.00000
    531       4.3841      0.00000
    532       4.6352      0.00000
    533       4.7657      0.00000
    534       4.8510      0.00000
```

The mean potential at the atoms differs from the perfect cell's so that −0.058 eV is added to each, and the perfect cell's highest filled level, 1.823 eV, is taken away. The shares are from VASP's projections on the atoms.

| Band | Level (eV) | Filling | Atoms spanned | Largest shares |
|---|---|---|---|---|
| 528 | 0.15 | 1.00 | 4.2 | Au112 39%, Ag99 27%, Au113 10% |
| 529 | 1.85 | 0.00 | 21.4 | Au114 14%, Au116 8%, Ag105 7% |

VASP's potentials at the atoms were these, in eV.

```
       1 -81.4046       2 -81.3288       3 -81.1859       4 -80.8192       5 -81.9081
       6 -81.9788       7 -80.7693       8 -81.3615       9 -81.2524      10 -81.1188
      11 -81.8943      12 -81.9615      13 -81.4810      14 -81.5325      15 -81.2584
      16 -82.0208      17 -81.9849      18 -81.9147      19 -81.8217      20 -81.3077
      21 -81.5423      22 -81.5340      23 -81.8157      24 -81.8562      25 -81.6387
      26 -81.2066      27 -81.3876      28 -81.0394      29 -81.7321      30 -81.8755
      31 -81.6566      32 -81.2330      33 -81.5511      34 -81.5727      35 -81.8364
      36 -81.5731      37 -81.2048      38 -81.6133      39 -81.1772      40 -82.3400
      41 -81.8574      42 -81.8761      43 -82.1084      44 -81.1734      45 -81.2996
      46 -81.4411      47 -81.8932      48 -81.7602      49 -81.0609      50 -81.4029
      51 -81.2042      52 -81.6152      53 -81.8662      54 -81.8551      55 -81.1534
      56 -81.2136      57 -81.1303      58 -81.3270      59 -81.8835      60 -81.8134
      61 -81.0594      62 -81.3940      63 -81.1416      64 -82.0315      65 -81.9661
      66 -81.9233      67 -81.8321      68 -81.2248      69 -81.2443      70 -81.5355
      71 -81.9688      72 -81.9829      73 -13.0436      74 -13.2387      75 -40.9427
      76 -40.9913      77 -41.0957      78 -41.0841      79 -41.0126      80 -41.0184
      81 -41.0281      82 -41.0818      83 -40.8430      84 -40.9034      85 -40.7748
      86 -40.8941      87 -41.0149      88 -40.9307      89 -40.7798      90 -40.8663
      91 -40.9649      92 -40.9851      93 -40.8038      94 -40.9611      95 -40.9898
      96 -41.0055      97 -41.1037      98 -41.0251      99 -79.4605     100 -80.2456
     101 -79.3856     102 -79.7656     103 -79.4724     104 -79.4930     105 -79.9434
     106 -80.2238     107 -79.3636     108 -79.6818     109 -79.3479     110 -79.5795
     111 -41.4078     112 -74.5245     113 -74.6051     114 -75.2339     115 -75.0687
     116 -74.9851     117 -92.0527     118 -92.1076     119 -92.1142     120 -92.0516
```

The point-charge model gives +0.157 eV for the images. Beyond 4.58 Å the 90 far atoms' potentials differ from the model's by −0.099 V, with a scatter of 0.224 V. So E_corr = 0.157 − (−1)(−0.099) = +0.058 eV.

E_defect − E_perfect = −1415.7482 − (−1435.2602) = 19.512 eV.

With the second sampling of k the same atoms gave this.

```
   1 F= -.14157680E+04 E0= -.14157680E+04  d E =-.272838E-23
```

There the difference is −1415.7680 − (−1435.2788) = 19.511 eV. The error bar is √(0.001² + 0.224² + 0.001²), which is rounded to 0.23 eV.

Against the pure elements, with E_F = 0, E_f = 19.512 + (0.058) + (−50.383) − (−26.195) + (−1)(1.663) = −6.28 ± 0.23 eV. It becomes −6.28 + (0.07) − (−8.42) = 2.21 eV when fixed by the rival phases.

##### Charge −1, another start, with two parallel spins

VASP printed this energy after each step of the relaxation, in eV, and then these last iterations.

```
   1 F= -.14140318E+04 E0= -.14140318E+04  d E =-.467773E-18  mag=     2.0000
   1 F= -.14141489E+04 E0= -.14141489E+04  d E =-.141415E+04  mag=     2.0000
   2 F= -.14141849E+04 E0= -.14141849E+04  d E =-.141418E+04  mag=     2.0000
   3 F= -.14142066E+04 E0= -.14142066E+04  d E =-.141421E+04  mag=     2.0000
   4 F= -.14142282E+04 E0= -.14142282E+04  d E =-.141423E+04  mag=     2.0000
   5 F= -.14142372E+04 E0= -.14142372E+04  d E =-.141424E+04  mag=     2.0000
   6 F= -.14142482E+04 E0= -.14142482E+04  d E =-.141425E+04  mag=     2.0000
   7 F= -.14142703E+04 E0= -.14142703E+04  d E =-.141427E+04  mag=     2.0000
   8 F= -.14142587E+04 E0= -.14142587E+04  d E =-.141426E+04  mag=     2.0000
   9 F= -.14142914E+04 E0= -.14142914E+04  d E =-.141429E+04  mag=     2.0000
  10 F= -.14142983E+04 E0= -.14142983E+04  d E =-.141430E+04  mag=     2.0000
  11 F= -.14143141E+04 E0= -.14143141E+04  d E =-.141431E+04  mag=     2.0000
  12 F= -.14143191E+04 E0= -.14143191E+04  d E =-.141432E+04  mag=     2.0000
  13 F= -.14142849E+04 E0= -.14142849E+04  d E =-.141428E+04  mag=     2.0000
  14 F= -.14143243E+04 E0= -.14143243E+04  d E =-.141432E+04  mag=     2.0000
  15 F= -.14143280E+04 E0= -.14143280E+04  d E =-.141433E+04  mag=     2.0000
  16 F= -.14143386E+04 E0= -.14143386E+04  d E =-.141434E+04  mag=     2.0000
  17 F= -.14143479E+04 E0= -.14143479E+04  d E =-.141435E+04  mag=     2.0000
  18 F= -.14143372E+04 E0= -.14143372E+04  d E =-.141434E+04  mag=     2.0000
  19 F= -.14143423E+04 E0= -.14143423E+04  d E =-.141434E+04  mag=     2.0000
  20 F= -.14143496E+04 E0= -.14143496E+04  d E =-.141435E+04  mag=     2.0000
  21 F= -.14143035E+04 E0= -.14143035E+04  d E =-.141430E+04  mag=     2.0000
  22 F= -.14143536E+04 E0= -.14143536E+04  d E =-.141435E+04  mag=     2.0000
  23 F= -.14143619E+04 E0= -.14143619E+04  d E =-.141436E+04  mag=     2.0000
  24 F= -.14143597E+04 E0= -.14143597E+04  d E =-.141436E+04  mag=     2.0000
  25 F= -.14143441E+04 E0= -.14143441E+04  d E =-.141434E+04  mag=     2.0000
  26 F= -.14143486E+04 E0= -.14143486E+04  d E =-.141435E+04  mag=     2.0000
  27 F= -.14141067E+04 E0= -.14141067E+04  d E =-.141411E+04  mag=     2.0000
  28 F= -.14143523E+04 E0= -.14143523E+04  d E =-.141435E+04  mag=     2.0000
  29 F= -.14143562E+04 E0= -.14143562E+04  d E =-.141436E+04  mag=     2.0000
  30 F= -.14143288E+04 E0= -.14143288E+04  d E =-.141433E+04  mag=     2.0000
   1 F= -.14143572E+04 E0= -.14143572E+04  d E =-.431369E-29  mag=     2.0000

       N       E                     dE             d eps       ncg     rms          rms(c)
DAV:   1    -0.141435718802E+04   -0.14144E+04   -0.18977E-04  1152   0.214E-02    0.183E-02
DAV:   2    -0.141435719166E+04   -0.36467E-05   -0.28122E-05  1136   0.106E-02    0.146E-02
DAV:   3    -0.141435719196E+04   -0.29878E-06   -0.73056E-06  1136   0.464E-03
   1 F= -.14143572E+04 E0= -.14143572E+04  d E =-.431369E-29  mag=     2.0000

  free  energy   TOTEN  =     -1414.35719196 eV
  energy  without entropy=    -1414.35719196  energy(sigma->0) =    -1414.35719196
```

It has 2 electrons more than the nominal charges would give. It started from the neutral state's atoms. In 32 steps F fell by 0.33 eV, E0 ended at −1414.3572 eV, and the largest force ended at 0.091 eV/Å. The cell's moment was held at 2.00 μB. The relaxation and the second sampling of k took 112 min of wall time on 16 CPU cores.

Its atoms are F 1 to 72, K 73 to 74, Zn 75 to 98, Ag 99 to 110, Ba 111, Au 112 to 116 and Tl 117 to 120. These are the relaxed atoms nearest to the defect, and any others that moved far or hold much spin, with the moments that VASP found in their spheres.

| Atom | From the defect (Å) | Offset x, y, z (Å) | Moved (Å) | Moment (μB) |
|---|---|---|---|---|
| Ba111 (the defect's) | 0.00 | 0.00 0.00 0.00 | 1.47 | 0.00 |
| F55 | 2.56 | 2.16 0.50 −1.28 | 0.29 | 0.00 |
| F31 | 2.57 | 0.67 −2.13 −1.28 | 0.24 | 0.00 |
| F28 | 2.60 | −2.29 −0.52 1.13 | 0.13 | 0.01 |
| F52 | 2.65 | −0.98 2.18 1.15 | 0.20 | 0.02 |
| F25 | 2.79 | 1.02 −1.98 1.68 | 0.38 | 0.00 |
| F65 | 2.85 | −0.19 0.18 2.84 | 0.08 | 0.00 |
| F6 | 2.89 | −0.03 0.03 −2.89 | 0.21 | 0.00 |
| F13 | 2.92 | 2.27 0.68 1.71 | 0.31 | 0.00 |
| F22 | 3.13 | −2.53 −0.40 −1.80 | 0.34 | 0.00 |
| F46 | 3.15 | −1.25 2.25 −1.82 | 0.36 | 0.00 |
| Au113 | 3.40 | 0.64 3.33 0.19 | 1.80 | 0.11 |
| Au112 | 3.58 | −1.36 −3.29 −0.31 | 0.97 | 0.38 |
| Zn97 | 3.60 | 1.68 −0.67 3.11 | 0.08 | 0.00 |
| Ag105 | 3.69 | 3.34 −1.55 −0.27 | 0.49 | 0.03 |
| F4 | 4.92 | −3.76 −2.88 1.33 | 0.55 | 0.04 |
| F40 | 4.95 | 3.48 −3.26 1.34 | 0.45 | 0.06 |
| F7 | 4.97 | −0.14 −4.75 −1.47 | 0.39 | 0.11 |
| F23 | 5.47 | 1.18 −3.82 −3.73 | 0.30 | 0.00 |
| F43 | 5.50 | −3.73 3.82 −1.33 | 0.35 | 0.05 |
| Au114 | 6.57 | 5.36 −3.80 −0.12 | 0.22 | 0.27 |

These pairs are much closer than any of their kind in the perfect crystal: Au–Au at 2.53 Å, Au–Ag at 2.86 Å and Ag–Au at 3.03 Å.

VASP's levels round the last filled one were these, in eV.

```
 spin component 1
 k-point     1 :       0.2300   -0.2300    0.2920
  band No.  band energies     occupation
    524       1.1207      1.00000
    525       1.1458      1.00000
    526       1.2271      1.00000
    527       1.6549      1.00000
    528       1.7939      1.00000
    529       2.9029      1.00000
    530       4.0741      0.00000
    531       4.1847      0.00000
    532       4.3524      0.00000
    533       4.4195      0.00000
    534       4.7662      0.00000
    535       4.9425      0.00000
 spin component 2
 k-point     1 :       0.2300   -0.2300    0.2920
  band No.  band energies     occupation
    522       1.0676      1.00000
    523       1.1264      1.00000
    524       1.1714      1.00000
    525       1.2268      1.00000
    526       1.3508      1.00000
    527       1.9339      1.00000
    528       2.5005      0.00000
    529       3.2875      0.00000
    530       4.1869      0.00000
    531       4.2252      0.00000
    532       4.4275      0.00000
    533       4.5896      0.00000
```

The mean potential at the atoms differs from the perfect cell's so that −0.070 eV is added to each, and the perfect cell's highest filled level, 1.823 eV, is taken away. The shares are from VASP's projections on the atoms.

| Spin | Band | Level (eV) | Filling | Atoms spanned | Largest shares |
|---|---|---|---|---|---|
| up | 529 | 1.01 | 1.00 | 7.1 | Au114 31%, Au116 15%, Au115 11% |
| up | 530 | 2.18 | 0.00 | 15.5 | Au115 17%, Au116 15%, Au114 6% |
| down | 527 | 0.04 | 1.00 | 3.4 | Au114 46%, Au116 23%, Au115 18% |
| down | 528 | 0.61 | 0.00 | 3.7 | Au112 48%, Au113 17%, F7 11% |
| down | 529 | 1.40 | 0.00 | 7.8 | Au114 31%, Au116 12%, Au115 9% |

An extra carrier sits on Au114, 6.6 Å away, so this state is a polaron at a distance from the defect, and a nearer ion might bind it more strongly.

VASP's potentials at the atoms were these, in eV.

```
       1 -81.3528       2 -81.4519       3 -81.1347       4 -80.9968       5 -81.7640
       6 -81.9875       7 -81.4941       8 -81.2702       9 -81.2477      10 -81.2285
      11 -81.9518      12 -81.7742      13 -81.4045      14 -81.5289      15 -81.1594
      16 -81.9259      17 -82.0287      18 -81.9162      19 -82.0058      20 -81.1583
      21 -81.4728      22 -81.4570      23 -81.8446      24 -81.8848      25 -81.4280
      26 -81.2173      27 -81.3734      28 -80.8348      29 -81.8273      30 -81.8429
      31 -81.4461      32 -81.1876      33 -81.4648      34 -81.4935      35 -81.9181
      36 -81.7949      37 -81.2880      38 -81.4840      39 -81.1982      40 -81.2380
      41 -81.8661      42 -81.8585      43 -81.0856      44 -81.2369      45 -81.3486
      46 -81.4049      47 -81.8537      48 -81.9262      49 -81.2641      50 -81.3963
      51 -81.2499      52 -81.8782      53 -81.8667      54 -81.8265      55 -80.9920
      56 -81.3362      57 -81.3539      58 -81.4103      59 -81.8224      60 -81.8982
      61 -81.3572      62 -81.3613      63 -81.1693      64 -81.9051      65 -81.9568
      66 -81.8876      67 -81.9329      68 -81.2426      69 -81.3598      70 -81.5288
      71 -81.9278      72 -81.8774      73 -13.1024      74 -13.1960      75 -40.8797
      76 -41.0018      77 -40.9813      78 -41.0671      79 -40.9530      80 -41.0008
      81 -40.9900      82 -41.0111      83 -40.8669      84 -40.9422      85 -40.8703
      86 -40.8812      87 -40.8622      88 -40.9287      89 -40.8649      90 -40.8993
      91 -41.0442      92 -41.0051      93 -40.9059      94 -40.9526      95 -40.9422
      96 -40.8980      97 -41.0511      98 -41.0099      99 -79.4884     100 -80.2651
     101 -79.3958     102 -79.5652     103 -79.4366     104 -79.5811     105 -79.7911
     106 -80.2866     107 -79.3766     108 -79.7123     109 -79.3922     110 -79.5062
     111 -41.2881     112 -75.3101     113 -74.8369     114 -74.2397     115 -75.0434
     116 -75.0151     117 -92.1079     118 -92.0743     119 -92.0998     120 -92.1506
```

The point-charge model gives +0.157 eV for the images. Beyond 4.58 Å the 89 far atoms' potentials differ from the model's by −0.115 V, with a scatter of 0.222 V. So E_corr = 0.157 − (−1)(−0.115) = +0.042 eV.

E_defect − E_perfect = −1414.3572 − (−1435.2602) = 20.903 eV.

With the second sampling of k the same atoms gave this.

```
   1 F= -.14143215E+04 E0= -.14143215E+04  d E =-.207284E-12  mag=     2.0000
```

There the difference is −1414.3215 − (−1435.2788) = 20.957 eV. The error bar is √(0.054² + 0.222² + 0.011²), which is rounded to 0.23 eV.

Against the pure elements, with E_F = 0, E_f = 20.903 + (0.042) + (−50.383) − (−26.195) + (−1)(1.663) = −4.91 ± 0.23 eV. It becomes −4.91 + (0.07) − (−8.42) = 3.58 eV when fixed by the rival phases. The first start shown for this charge has a formation energy lower by 1.375 eV, and that one counts.

##### Its transition levels

Its lowest states cross where E_F = (−6.28 − (−7.73))/2 = 0.73 eV, from +1 to −1.

#### The Li-on-Zn substitute, on site Zn10

##### Charge 0

VASP printed this energy after each step of the relaxation, in eV, and then these last iterations.

```
   1 F= -.14293499E+04 E0= -.14293452E+04  d E =-.949928E-02  mag=     0.9108
   1 F= -.14294550E+04 E0= -.14294501E+04  d E =-.142946E+04  mag=     0.9715
   2 F= -.14279484E+04 E0= -.14279442E+04  d E =-.142795E+04  mag=     1.0000
   3 F= -.14253332E+04 E0= -.14253295E+04  d E =-.142533E+04  mag=     1.0000
   4 F= -.14280439E+04 E0= -.14280394E+04  d E =-.142804E+04  mag=     1.0000
   5 F= -.14274650E+04 E0= -.14274607E+04  d E =-.142747E+04  mag=     1.0000
   6 F= -.14282991E+04 E0= -.14282945E+04  d E =-.142830E+04  mag=     1.0000
   7 F= -.14284728E+04 E0= -.14284679E+04  d E =-.142847E+04  mag=     1.0000
   8 F= -.14286769E+04 E0= -.14286721E+04  d E =-.142868E+04  mag=     1.0000
   9 F= -.14286359E+04 E0= -.14286328E+04  d E =-.142864E+04  mag=     1.0000
  10 F= -.14289514E+04 E0= -.14289469E+04  d E =-.142895E+04  mag=     1.0000
  11 F= -.14290333E+04 E0= -.14290286E+04  d E =-.142903E+04  mag=     1.0000
  12 F= -.14290888E+04 E0= -.14290841E+04  d E =-.142909E+04  mag=     1.0000
   1 F= -.14290938E+04 E0= -.14290890E+04  d E =-.943780E-02  mag=     1.0000
   1 F= -.14295769E+04 E0= -.14295720E+04  d E =-.982339E-02  mag=     0.9866

       N       E                     dE             d eps       ncg     rms          rms(c)
DAV:   1    -0.142957972150E+04   -0.14296E+04   -0.29630E-02  1360   0.130E-01    0.202E+00
DAV:   2    -0.142957449583E+04    0.52257E-02   -0.14321E-02  1200   0.751E-02    0.540E-01
DAV:   3    -0.142957739261E+04   -0.28968E-02   -0.99686E-04  1192   0.417E-02    0.754E-01
DAV:   4    -0.142957692293E+04    0.46969E-03   -0.99533E-04  1152   0.211E-02
   1 F= -.14295769E+04 E0= -.14295720E+04  d E =-.982339E-02  mag=     0.9866

  free  energy   TOTEN  =     -1429.57692293 eV
  energy  without entropy=    -1429.56709954  energy(sigma->0) =    -1429.57201123
```

It started from PET-MAD's structure, with the bonds round one or two ions bent to hold the extra charge, slightly shaken. In 15 steps F fell by 0.23 eV, E0 ended at −1429.5720 eV, and the largest force ended at 0.312 eV/Å. The relaxation hadn't ended, with about 0.06 eV still to gain, so the energy is an upper bound. The cell's moment is 0.98 μB. The relaxation and the second sampling of k took 290 min of wall time on 16 CPU cores.

Its atoms are Li 1, F 2 to 73, K 74 to 75, Zn 76 to 98, Ag 99 to 110, Au 111 to 116 and Tl 117 to 120. These are the relaxed atoms nearest to the defect, and any others that moved far or hold much spin, with the moments that VASP found in their spheres.

| Atom | From the defect (Å) | Offset x, y, z (Å) | Moved (Å) | Moment (μB) |
|---|---|---|---|---|
| Li1 (the defect's) | 0.00 | 0.00 0.00 0.00 | 0.08 | 0.00 |
| F28 | 1.92 | −0.13 0.21 −1.90 | 0.04 | 0.00 |
| F36 | 2.03 | 0.58 −1.94 −0.08 | 0.02 | 0.00 |
| F31 | 2.04 | −1.85 −0.82 0.32 | 0.01 | 0.00 |
| F24 | 2.09 | 1.90 0.85 −0.17 | 0.04 | 0.00 |
| F19 | 2.09 | −0.63 1.98 0.29 | 0.03 | 0.00 |
| F8 | 2.10 | 0.36 −0.02 2.07 | 0.02 | 0.02 |
| Zn81 | 2.98 | 1.20 2.73 0.02 | 0.06 | 0.00 |
| Zn88 | 3.01 | −1.27 −2.73 0.07 | 0.06 | 0.00 |
| Au111 | 3.46 | −1.20 0.60 3.19 | 0.04 | 0.16 |
| F11 | 3.52 | 2.93 −1.32 1.43 | 0.06 | 0.00 |
| F27 | 3.57 | −3.05 1.36 −1.27 | 0.06 | 0.00 |
| Ag100 | 3.59 | 2.23 0.73 −2.72 | 0.12 | 0.00 |
| F16 | 3.59 | 1.09 2.82 −1.95 | 0.06 | 0.00 |
| Au113 | 4.61 | 0.04 3.30 3.22 | 0.02 | 0.15 |
| Au112 | 4.63 | −2.49 −2.22 3.21 | 0.01 | 0.13 |
| Au115 | 6.31 | 4.92 −2.23 3.25 | 0.01 | 0.11 |
| Au116 | 7.02 | 3.65 −5.05 3.23 | 0.02 | 0.12 |
| Au114 | 7.02 | 6.19 0.59 3.25 | 0.01 | 0.12 |

VASP's levels round the last filled one were these, in eV.

```
 spin component 1
 k-point     1 :       0.2300   -0.2300    0.2920
  band No.  band energies     occupation
    518       1.1271      1.00000
    519       1.1922      1.00000
    520       1.2034      1.00000
    521       1.2341      1.00000
    522       1.2747      1.00000
    523       1.3921      0.99212
    524       3.5673      0.00000
    525       3.7875      0.00000
    526       4.2547      0.00000
    527       4.3621      0.00000
    528       4.4709      0.00000
    529       4.6398      0.00000
 spin component 2
 k-point     1 :       0.2300   -0.2300    0.2920
  band No.  band energies     occupation
    517       1.1274      1.00000
    518       1.1930      1.00000
    519       1.2354      1.00000
    520       1.2753      1.00000
    521       1.3949      0.98675
    522       1.4164      0.75776
    523       1.4352      0.26337
    524       3.6292      0.00000
    525       3.8510      0.00000
    526       4.3181      0.00000
    527       4.3756      0.00000
    528       4.4968      0.00000
```

The mean potential at the atoms differs from the perfect cell's so that +0.020 eV is added to each, and the perfect cell's highest filled level, 1.823 eV, is taken away. The shares are from VASP's projections on the atoms.

| Spin | Band | Level (eV) | Filling | Atoms spanned | Largest shares |
|---|---|---|---|---|---|
| up | 523 | −0.41 | 0.99 | 4.1 | Ag101 47%, Ag103 8%, F28 8% |
| up | 524 | 1.76 | 0.00 | 30.3 | Au116 8%, Au114 8%, Au115 6% |
| down | 522 | −0.39 | 0.76 | 8 | Au116 18%, Au114 18%, Au115 17% |
| down | 523 | −0.37 | 0.26 | 8 | Au111 19%, Au113 17%, Au112 15% |

The orbital that holds the hole, or part of it, spans 8 atoms and lies near the valence band's edge, so the hole has gone to the band. From this start the defect doesn't localise that carrier, so this isn't counted as a charge state of its own. The carrier is taken as free, which leaves out any weaker binding.

##### Charge −1

VASP printed this energy after each step of the relaxation, in eV, and then these last iterations.

```
   1 F= -.14275541E+04 E0= -.14275541E+04  d E =-.632079E-31
   1 F= -.14279302E+04 E0= -.14279302E+04  d E =-.142793E+04
   2 F= -.14279713E+04 E0= -.14279713E+04  d E =-.142797E+04
   3 F= -.14279814E+04 E0= -.14279814E+04  d E =-.142798E+04
   4 F= -.14279875E+04 E0= -.14279875E+04  d E =-.142799E+04
   5 F= -.14279901E+04 E0= -.14279901E+04  d E =-.142799E+04
   6 F= -.14279912E+04 E0= -.14279912E+04  d E =-.142799E+04
   7 F= -.14279926E+04 E0= -.14279926E+04  d E =-.142799E+04
   8 F= -.14279927E+04 E0= -.14279927E+04  d E =-.142799E+04
   1 F= -.14279931E+04 E0= -.14279931E+04  d E =-.648118E-29

       N       E                     dE             d eps       ncg     rms          rms(c)
...
DAV:   3    -0.142799638934E+04    0.94202E-02   -0.10753E-02  1184   0.498E-01    0.406E-01
DAV:   4    -0.142799245661E+04    0.39327E-02   -0.30247E-02  1712   0.760E-01    0.137E-01
DAV:   5    -0.142799374668E+04   -0.12901E-02   -0.16701E-02  1088   0.224E-01    0.227E-01
DAV:   6    -0.142799325175E+04    0.49493E-03   -0.23159E-03  1048   0.107E-01    0.118E-01
DAV:   7    -0.142799300878E+04    0.24297E-03   -0.45793E-04   640   0.107E-01    0.615E-02
DAV:   8    -0.142799305245E+04   -0.43666E-04   -0.16600E-03   944   0.895E-02
   1 F= -.14279931E+04 E0= -.14279931E+04  d E =-.648118E-29

  free  energy   TOTEN  =     -1427.99305245 eV
  energy  without entropy=    -1427.99305245  energy(sigma->0) =    -1427.99305245
```

At this charge every ion could keep its nominal one. It started from the perfect crystal's positions, slightly shaken. In 10 steps F fell by 0.44 eV, E0 ended at −1427.9931 eV, and the largest force ended at 0.023 eV/Å. Its electrons are even in number, and this run had no unpaired spins. The relaxation and the second sampling of k took 21 min of wall time on 16 CPU cores.

Its atoms are Li 1, F 2 to 73, K 74 to 75, Zn 76 to 98, Ag 99 to 110, Au 111 to 116 and Tl 117 to 120. These are the relaxed atoms nearest to the defect, and any others that moved far.

| Atom | From the defect (Å) | Offset x, y, z (Å) | Moved (Å) |
|---|---|---|---|
| Li1 (the defect's) | 0.00 | 0.00 0.00 0.00 | 0.05 |
| F28 | 1.96 | −0.14 0.19 −1.94 | 0.04 |
| F8 | 2.02 | 0.38 −0.04 1.98 | 0.06 |
| F31 | 2.04 | −1.84 −0.85 0.25 | 0.04 |
| F19 | 2.05 | −0.62 1.93 0.23 | 0.04 |
| F36 | 2.07 | 0.58 −1.98 −0.16 | 0.06 |
| F24 | 2.07 | 1.89 0.81 −0.25 | 0.07 |
| Zn81 | 2.95 | 1.20 2.69 0.00 | 0.07 |
| Zn88 | 3.04 | −1.27 −2.76 0.05 | 0.05 |
| Au111 | 3.38 | −1.18 0.57 3.11 | 0.09 |
| F11 | 3.50 | 2.92 −1.36 1.38 | 0.05 |
| F27 | 3.58 | −3.05 1.34 −1.31 | 0.07 |
| F16 | 3.60 | 1.06 2.81 −1.98 | 0.07 |
| Ag100 | 3.61 | 2.15 0.70 −2.80 | 0.10 |

VASP's levels round the last filled one were these, in eV.

```
 k-point     1 :       0.2300   -0.2300    0.2920
  band No.  band energies     occupation
    518       1.0432      2.00000
    519       1.0927      2.00000
    520       1.1389      2.00000
    521       1.2630      2.00000
    522       1.6917      2.00000
    523       1.8392      2.00000
    524       3.6696      0.00000
    525       3.8902      0.00000
    526       4.2927      0.00000
    527       4.3529      0.00000
    528       4.4900      0.00000
    529       4.7875      0.00000
```

The mean potential at the atoms differs from the perfect cell's so that +0.013 eV is added to each, and the perfect cell's highest filled level, 1.823 eV, is taken away. The shares are from VASP's projections on the atoms.

| Band | Level (eV) | Filling | Atoms spanned | Largest shares |
|---|---|---|---|---|
| 523 | 0.03 | 1.00 | 4.1 | Au111 30%, Au113 29%, Au112 26% |
| 524 | 1.86 | 0.00 | 31.9 | Au116 8%, Au114 8%, Au115 7% |

VASP's potentials at the atoms were these, in eV.

```
       1 -27.0608       2 -81.3288       3 -81.3822       4 -81.1645       5 -82.2041
       6 -82.0234       7 -81.6830       8 -81.3027       9 -81.2578      10 -81.3491
      11 -81.2926      12 -81.8800      13 -81.9701      14 -81.3148      15 -81.3669
      16 -81.1708      17 -82.1170      18 -82.0043      19 -81.1433      20 -82.2189
      21 -81.2806      22 -81.3651      23 -81.3436      24 -81.2184      25 -81.9265
      26 -81.4864      27 -81.4722      28 -80.5125      29 -82.0662      30 -81.9817
      31 -81.1871      32 -82.0643      33 -81.3769      34 -81.4130      35 -81.4743
      36 -81.2072      37 -81.9953      38 -81.4241      39 -81.4255      40 -81.3470
      41 -82.2418      42 -81.9986      43 -81.9380      44 -82.2051      45 -81.2277
      46 -81.4531      47 -81.3785      48 -81.6572      49 -81.9715      50 -81.4311
      51 -81.3628      52 -81.3786      53 -82.1496      54 -82.0293      55 -81.9337
      56 -82.0418      57 -81.2941      58 -81.4795      59 -81.3192      60 -81.8777
      61 -81.9832      62 -81.5800      63 -81.4685      64 -81.3537      65 -82.0862
      66 -81.9620      67 -81.9435      68 -82.2253      69 -81.2301      70 -81.5429
      71 -81.4735      72 -81.9429      73 -81.9090      74 -13.1712      75 -13.2875
      76 -41.1116      77 -41.1126      78 -40.9614      79 -41.0131      80 -41.0932
      81 -40.7365      82 -40.9631      83 -40.8813      84 -41.1121      85 -41.0589
      86 -40.8526      87 -41.0899      88 -40.7614      89 -41.0513      90 -40.9163
      91 -41.1041      92 -41.1017      93 -41.0648      94 -40.9430      95 -41.0671
      96 -41.0917      97 -40.9559      98 -40.8725      99 -79.7694     100 -80.2259
     101 -79.4017     102 -79.6682     103 -79.4852     104 -79.5429     105 -79.6930
     106 -80.3610     107 -79.4699     108 -79.7752     109 -79.5363     110 -79.6206
     111 -75.1269     112 -75.1854     113 -75.1723     114 -75.2968     115 -75.2791
     116 -75.2878     117 -92.2525     118 -92.1088     119 -92.0531     120 -92.1985
```

The point-charge model gives +0.157 eV for the images. Beyond 4.58 Å the 92 far atoms' potentials differ from the model's by +0.025 V, with a scatter of 0.043 V. So E_corr = 0.157 − (−1)(0.025) = +0.182 eV.

E_defect − E_perfect = −1427.9931 − (−1435.2602) = 7.267 eV.

With the second sampling of k the same atoms gave this.

```
   1 F= -.14280188E+04 E0= -.14280188E+04  d E =-.981597E-15
```

There the difference is −1428.0188 − (−1435.2788) = 7.260 eV. The error bar is √(0.007² + 0.043² + 0.001²), which is rounded to 0.05 eV.

Against the pure elements, with E_F = 0, E_f = 7.267 + (0.182) + (−8.562) − (−2.315) + (−1)(1.663) = −0.46 ± 0.05 eV. It becomes −0.46 + (−3.51) − (−4.38) = 0.41 eV when fixed by the rival phases.

##### Its transition levels

Only charge −1 counts as a state of its own, so no level is found.

#### The Ba-on-K substitute, on site K1

##### Charge +1

VASP printed this energy after each step of the relaxation, in eV, and then these last iterations.

```
   1 F= -.14609106E+04 E0= -.14609106E+04  d E =-.263798E-17
   1 F= -.14611678E+04 E0= -.14611678E+04  d E =-.146117E+04
   2 F= -.14612276E+04 E0= -.14612276E+04  d E =-.146123E+04
   3 F= -.14612402E+04 E0= -.14612402E+04  d E =-.146124E+04
   4 F= -.14612457E+04 E0= -.14612457E+04  d E =-.146125E+04
   5 F= -.14612490E+04 E0= -.14612490E+04  d E =-.146125E+04
   6 F= -.14612502E+04 E0= -.14612502E+04  d E =-.146125E+04
   1 F= -.14612508E+04 E0= -.14612508E+04  d E =-.500296E-14

       N       E                     dE             d eps       ncg     rms          rms(c)
...
DAV:   3    -0.146126393978E+04    0.18805E-01   -0.15172E-02  1216   0.668E-01    0.623E-01
DAV:   4    -0.146124923032E+04    0.14709E-01   -0.81624E-02  1648   0.127E+00    0.227E-01
DAV:   5    -0.146125441878E+04   -0.51885E-02   -0.64273E-02  1096   0.442E-01    0.452E-01
DAV:   6    -0.146125208714E+04    0.23316E-02   -0.58655E-03  1448   0.196E-01    0.262E-01
DAV:   7    -0.146125098456E+04    0.11026E-02   -0.58170E-03  1432   0.192E-01    0.784E-02
DAV:   8    -0.146125084993E+04    0.13463E-03   -0.23451E-03  1320   0.158E-01
   1 F= -.14612508E+04 E0= -.14612508E+04  d E =-.500296E-14

  free  energy   TOTEN  =     -1461.25084993 eV
  energy  without entropy=    -1461.25084993  energy(sigma->0) =    -1461.25084993
```

At this charge every ion could keep its nominal one. It started from the perfect crystal's positions, slightly shaken. In 8 steps F fell by 0.34 eV, E0 ended at −1461.2508 eV, and the largest force ended at 0.032 eV/Å. Its electrons are even in number, and this run had no unpaired spins. The relaxation and the second sampling of k took 23 min of wall time on 16 CPU cores.

Its atoms are F 1 to 72, K 73, Zn 74 to 97, Ag 98 to 109, Ba 110, Au 111 to 116 and Tl 117 to 120. These are the relaxed atoms nearest to the defect, and any others that moved far.

| Atom | From the defect (Å) | Offset x, y, z (Å) | Moved (Å) |
|---|---|---|---|
| Ba110 (the defect's) | 0.00 | 0.00 0.00 0.00 | 0.01 |
| F13 | 2.63 | −1.69 −0.90 1.81 | 0.02 |
| F10 | 2.63 | 1.66 0.89 −1.84 | 0.03 |
| F64 | 2.65 | 0.87 −2.23 1.14 | 0.05 |
| F16 | 2.65 | 2.24 0.84 1.15 | 0.04 |
| F7 | 2.66 | −0.88 2.21 −1.18 | 0.02 |
| F58 | 2.66 | 0.36 −1.87 −1.85 | 0.03 |
| F1 | 2.66 | −0.41 1.90 1.81 | 0.02 |
| F55 | 2.67 | −2.26 −0.81 −1.17 | 0.02 |
| F24 | 3.19 | 0.61 −0.27 3.12 | 0.15 |
| Ag101 | 3.20 | 1.29 2.93 −0.01 | 0.06 |
| Ag104 | 3.20 | −1.32 −2.92 −0.03 | 0.07 |
| F35 | 3.31 | −0.65 0.29 −3.23 | 0.09 |
| Zn80 | 3.51 | −1.26 0.59 3.22 | 0.09 |

VASP's levels round the last filled one were these, in eV.

```
 k-point     1 :       0.2300   -0.2300    0.2920
  band No.  band energies     occupation
    524       1.2684      2.00000
    525       1.3025      2.00000
    526       1.3437      2.00000
    527       1.4357      2.00000
    528       1.8826      2.00000
    529       1.8985      2.00000
    530       3.7775      0.00000
    531       4.0068      0.00000
    532       4.4943      0.00000
    533       4.4977      0.00000
    534       4.6226      0.00000
    535       4.9482      0.00000
```

The mean potential at the atoms differs from the perfect cell's so that −0.128 eV is added to each, and the perfect cell's highest filled level, 1.823 eV, is taken away. The shares are from VASP's projections on the atoms.

| Band | Level (eV) | Filling | Atoms spanned | Largest shares |
|---|---|---|---|---|
| 529 | −0.05 | 1.00 | 8 | Au113 16%, Au111 15%, Au114 15% |
| 530 | 1.83 | 0.00 | 31.1 | Ag101 7%, Ag104 7%, Au114 6% |

VASP's potentials at the atoms were these, in eV.

```
       1 -81.4352       2 -81.3486       3 -81.1378       4 -81.9814       5 -81.6873
       6 -81.7727       7 -82.2596       8 -81.0182       9 -81.2996      10 -81.4968
      11 -81.6610      12 -81.7612      13 -81.4530      14 -81.1333      15 -81.1231
      16 -82.2492      17 -81.7556      18 -81.7357      19 -81.9206      20 -81.1670
      21 -81.3170      22 -81.0614      23 -81.7713      24 -81.8175      25 -81.4078
      26 -81.2564      27 -81.1908      28 -81.8132      29 -81.7480      30 -81.8131
      31 -82.0616      32 -81.0636      33 -81.2814      34 -81.2179      35 -81.8550
      36 -81.6281      37 -81.0363      38 -81.1673      39 -81.0263      40 -82.0909
      41 -81.7469      42 -81.7817      43 -81.8933      44 -81.0978      45 -81.1236
      46 -81.0982      47 -81.7598      48 -81.6633      49 -81.0519      50 -81.3095
      51 -81.0497      52 -81.8700      53 -81.7524      54 -81.7000      55 -82.2984
      56 -81.0691      57 -81.1475      58 -81.4491      59 -81.6488      60 -81.6152
      61 -81.2150      62 -81.3407      63 -81.0274      64 -82.2127      65 -81.7015
      66 -81.7573      67 -81.9340      68 -81.1581      69 -81.2164      70 -81.4200
      71 -81.6802      72 -81.7397      73 -12.8659      74 -40.7536      75 -40.7835
      76 -40.8012      77 -40.7196      78 -40.8998      79 -40.8484      80 -40.9327
      81 -40.6734      82 -40.7372      83 -40.9118      84 -40.6661      85 -40.8052
      86 -40.8301      87 -40.9164      88 -40.6547      89 -40.9817      90 -40.7586
      91 -40.7718      92 -40.6589      93 -40.8237      94 -40.8890      95 -40.7644
      96 -40.8057      97 -40.6604      98 -79.3852      99 -80.0515     100 -79.2041
     101 -79.9376     102 -79.2279     103 -79.3258     104 -79.9285     105 -80.0479
     106 -79.1782     107 -79.3898     108 -79.2342     109 -79.3566     110 -41.1712
     111 -75.0917     112 -75.0982     113 -75.0374     114 -75.0421     115 -75.1037
     116 -75.0889     117 -91.8697     118 -91.8828     119 -91.9147     120 -91.8615
```

The point-charge model gives +0.157 eV for the images. Beyond 4.58 Å the 90 far atoms' potentials differ from the model's by −0.128 V, with a scatter of 0.043 V. So E_corr = 0.157 − (+1)(−0.128) = +0.285 eV.

E_defect − E_perfect = −1461.2508 − (−1435.2602) = −25.991 eV.

With the second sampling of k the same atoms gave this.

```
   1 F= -.14612574E+04 E0= -.14612574E+04  d E =-.160765E-39
```

There the difference is −1461.2574 − (−1435.2788) = −25.979 eV. The error bar is √(0.012² + 0.043² + 0.001²), which is rounded to 0.05 eV.

Against the pure elements, with E_F = 0, E_f = −25.991 + (0.285) + (−5.710) − (−26.195) + (+1)(1.663) = −3.56 ± 0.05 eV. It becomes −3.56 + (−4.29) − (−8.42) = 0.58 eV when fixed by the rival phases.

##### Charge 0

VASP printed this energy after each step of the relaxation, in eV, and then these last iterations.

```
   1 F= -.14569075E+04 E0= -.14569074E+04  d E =-.212181E-03  mag=     0.9957
   1 F= -.14574725E+04 E0= -.14574724E+04  d E =-.145747E+04  mag=     0.9975
   2 F= -.14575128E+04 E0= -.14575128E+04  d E =-.145751E+04  mag=     0.9984
   3 F= -.14575309E+04 E0= -.14575309E+04  d E =-.145753E+04  mag=     0.9987
   4 F= -.14575363E+04 E0= -.14575363E+04  d E =-.145754E+04  mag=     0.9987
   5 F= -.14575376E+04 E0= -.14575376E+04  d E =-.145754E+04  mag=     0.9986
   6 F= -.14575339E+04 E0= -.14575339E+04  d E =-.145753E+04  mag=     0.9983
   7 F= -.14575402E+04 E0= -.14575401E+04  d E =-.145754E+04  mag=     0.9983
   8 F= -.14575222E+04 E0= -.14575221E+04  d E =-.145752E+04  mag=     0.9987
   9 F= -.14575393E+04 E0= -.14575392E+04  d E =-.145754E+04  mag=     0.9985
  10 F= -.14574821E+04 E0= -.14574821E+04  d E =-.145748E+04  mag=     0.9978
  11 F= -.14575424E+04 E0= -.14575423E+04  d E =-.145754E+04  mag=     0.9984
  12 F= -.14575418E+04 E0= -.14575418E+04  d E =-.145754E+04  mag=     0.9984
   1 F= -.14575418E+04 E0= -.14575418E+04  d E =-.721130E-04  mag=     0.9985

       N       E                     dE             d eps       ncg     rms          rms(c)
DAV:   1    -0.145754179232E+04   -0.14575E+04   -0.79399E-05  1136   0.329E-02    0.105E-02
DAV:   2    -0.145754179591E+04   -0.35915E-05   -0.32496E-05  1088   0.140E-02    0.807E-03
DAV:   3    -0.145754179654E+04   -0.62899E-06   -0.56510E-06  1088   0.505E-03
   1 F= -.14575418E+04 E0= -.14575418E+04  d E =-.721130E-04  mag=     0.9985

  free  energy   TOTEN  =     -1457.54179654 eV
  energy  without entropy=    -1457.54172443  energy(sigma->0) =    -1457.54176048
```

It started from PET-MAD's structure, with the bonds round one or two ions bent to hold the extra charge, slightly shaken. In 14 steps F fell by 0.63 eV, E0 ended at −1457.5418 eV, and the largest force ended at 0.054 eV/Å. The cell's moment is 1.00 μB. The relaxation and the second sampling of k took 75 min of wall time on 16 CPU cores.

Its atoms are F 1 to 72, K 73, Zn 74 to 97, Ag 98 to 109, Ba 110, Au 111 to 116 and Tl 117 to 120. These are the relaxed atoms nearest to the defect, and any others that moved far or hold much spin, with the moments that VASP found in their spheres.

| Atom | From the defect (Å) | Offset x, y, z (Å) | Moved (Å) | Moment (μB) |
|---|---|---|---|---|
| Ba110 (the defect's) | 0.00 | 0.00 0.00 0.00 | 0.01 | 0.00 |
| F13 | 2.64 | −1.69 −0.87 1.82 | 0.06 | 0.00 |
| F64 | 2.64 | 0.86 −2.21 1.16 | 0.03 | 0.01 |
| F7 | 2.64 | −0.86 2.18 −1.22 | 0.04 | 0.01 |
| F16 | 2.65 | 2.23 0.84 1.16 | 0.03 | 0.01 |
| F10 | 2.65 | 1.66 0.86 −1.87 | 0.06 | 0.00 |
| F55 | 2.66 | −2.23 −0.82 −1.19 | 0.02 | 0.01 |
| F1 | 2.66 | −0.44 1.89 1.82 | 0.05 | 0.00 |
| F58 | 2.67 | 0.38 −1.87 −1.87 | 0.05 | 0.00 |
| Ag101 | 3.21 | 1.29 2.94 −0.02 | 0.07 | 0.04 |
| Ag104 | 3.21 | −1.31 −2.93 −0.05 | 0.08 | 0.04 |
| F24 | 3.22 | 0.61 −0.26 3.15 | 0.11 | 0.00 |
| F35 | 3.36 | −0.64 0.28 −3.29 | 0.05 | 0.00 |
| Zn80 | 3.52 | −1.26 0.60 3.23 | 0.12 | 0.00 |

VASP's levels round the last filled one were these, in eV.

```
 spin component 1
 k-point     1 :       0.2300   -0.2300    0.2920
  band No.  band energies     occupation
    525       1.2687      1.00000
    526       1.3123      1.00000
    527       1.4030      1.00000
    528       1.8806      1.00000
    529       1.8958      1.00000
    530       3.6494      0.99926
    531       3.8874      0.00000
    532       4.3525      0.00000
    533       4.4528      0.00000
    534       4.5349      0.00000
    535       4.7466      0.00000
    536       4.9527      0.00000
 spin component 2
 k-point     1 :       0.2300   -0.2300    0.2920
  band No.  band energies     occupation
    524       1.2333      1.00000
    525       1.2705      1.00000
    526       1.3140      1.00000
    527       1.4051      1.00000
    528       1.9568      1.00000
    529       1.9738      1.00000
    530       3.7393      0.00074
    531       3.9624      0.00000
    532       4.4368      0.00000
    533       4.4726      0.00000
    534       4.5733      0.00000
    535       4.8466      0.00000
```

The mean potential at the atoms differs from the perfect cell's so that −0.138 eV is added to each, and the perfect cell's highest filled level, 1.823 eV, is taken away. The shares are from VASP's projections on the atoms.

| Spin | Band | Level (eV) | Filling | Atoms spanned | Largest shares |
|---|---|---|---|---|---|
| up | 530 | 1.69 | 1.00 | 28.4 | Au113 7%, Au111 7%, Ag101 7% |
| up | 531 | 1.93 | 0.00 | 30.6 | Au111 9%, Au116 8%, Au114 6% |
| down | 529 | 0.01 | 1.00 | 7.3 | Au113 20%, Au111 19%, Au112 17% |
| down | 530 | 1.78 | 0.00 | 30.1 | Au111 6%, Au114 6%, Au113 6% |

The orbital that holds the electron, or part of it, spans 28.4 atoms and lies near the conduction band's edge, so the electron has gone to the band. From this start the defect doesn't localise that carrier, so this isn't counted as a charge state of its own. The carrier is taken as free, which leaves out any weaker binding.

##### Its transition levels

Only charge +1 counts as a state of its own, so no level is found.

#### The Sr-on-Ag substitute, on site Ag3

##### Charge +1

VASP printed this energy after each step of the relaxation, in eV, and then these last iterations.

```
   1 F= -.14379501E+04 E0= -.14379501E+04  d E =-.944592E-49
   1 F= -.14384923E+04 E0= -.14384923E+04  d E =-.143849E+04
   2 F= -.14385448E+04 E0= -.14385448E+04  d E =-.143854E+04
   3 F= -.14385622E+04 E0= -.14385622E+04  d E =-.143856E+04
   4 F= -.14385706E+04 E0= -.14385706E+04  d E =-.143857E+04
   5 F= -.14385766E+04 E0= -.14385766E+04  d E =-.143858E+04
   6 F= -.14385799E+04 E0= -.14385799E+04  d E =-.143858E+04
   7 F= -.14385822E+04 E0= -.14385822E+04  d E =-.143858E+04
   8 F= -.14385837E+04 E0= -.14385837E+04  d E =-.143858E+04
   9 F= -.14385851E+04 E0= -.14385851E+04  d E =-.143859E+04
   1 F= -.14385853E+04 E0= -.14385853E+04  d E =-.831242E-21
   1 F= -.14383153E+04 E0= -.14383153E+04  d E =-.349702E-32
   1 F= -.14385819E+04 E0= -.14385819E+04  d E =-.104547E-22

       N       E                     dE             d eps       ncg     rms          rms(c)
...
DAV:  11    -0.143858380328E+04    0.16819E-02   -0.25074E-02  1184   0.430E-01    0.403E-01
DAV:  12    -0.143858274094E+04    0.10623E-02   -0.10160E-02  1480   0.267E-01    0.207E-01
DAV:  13    -0.143858183592E+04    0.90502E-03   -0.16679E-03   968   0.293E-01    0.106E-01
DAV:  14    -0.143858197487E+04   -0.13895E-03   -0.89655E-03  1816   0.579E-01    0.173E-01
DAV:  15    -0.143858186579E+04    0.10908E-03   -0.43078E-03  1344   0.211E-01    0.134E-01
DAV:  16    -0.143858185420E+04    0.11591E-04   -0.13687E-03   944   0.853E-02
   1 F= -.14385819E+04 E0= -.14385819E+04  d E =-.104547E-22

  free  energy   TOTEN  =     -1438.58185420 eV
  energy  without entropy=    -1438.58185420  energy(sigma->0) =    -1438.58185420
```

At this charge every ion could keep its nominal one. It started from the perfect crystal's positions, slightly shaken. In 13 steps F fell by 0.63 eV, E0 ended at −1438.5819 eV, and the largest force ended at 0.060 eV/Å. Its electrons are even in number, and this run had no unpaired spins. The relaxation and the second sampling of k took 30 min of wall time on 16 CPU cores.

Its atoms are F 1 to 72, K 73 to 74, Zn 75 to 98, Sr 99, Ag 100 to 110, Au 111 to 116 and Tl 117 to 120. These are the relaxed atoms nearest to the defect, and any others that moved far.

| Atom | From the defect (Å) | Offset x, y, z (Å) | Moved (Å) |
|---|---|---|---|
| Sr99 (the defect's) | 0.00 | 0.00 0.00 0.00 | 0.03 |
| F15 | 2.40 | 2.03 0.59 1.13 | 0.03 |
| F8 | 2.42 | −0.59 2.10 −1.05 | 0.08 |
| F27 | 2.42 | 0.67 −2.00 1.20 | 0.12 |
| F56 | 2.44 | −2.05 −0.81 −1.05 | 0.04 |
| F21 | 2.58 | 0.74 −1.85 −1.64 | 0.12 |
| F14 | 2.63 | −0.71 1.84 1.75 | 0.14 |
| F9 | 2.69 | 1.95 0.84 −1.65 | 0.12 |
| F26 | 2.75 | −1.95 −0.84 1.75 | 0.12 |
| F17 | 3.14 | −0.35 0.24 −3.11 | 0.12 |
| Ag103 | 3.17 | −1.36 −2.86 0.13 | 0.17 |
| Ag104 | 3.22 | 1.34 2.92 −0.01 | 0.17 |
| F18 | 3.33 | 0.35 −0.22 3.31 | 0.06 |
| Zn81 | 3.49 | 1.54 −0.57 −3.08 | 0.05 |

VASP's levels round the last filled one were these, in eV.

```
 k-point     1 :       0.2300   -0.2300    0.2920
  band No.  band energies     occupation
    522       0.9836      2.00000
    523       1.0254      2.00000
    524       1.0731      2.00000
    525       1.1600      2.00000
    526       1.8615      2.00000
    527       1.9056      2.00000
    528       3.7338      0.00000
    529       3.9148      0.00000
    530       4.3035      0.00000
    531       4.3969      0.00000
    532       4.5397      0.00000
    533       4.8228      0.00000
```

The mean potential at the atoms differs from the perfect cell's so that +0.002 eV is added to each, and the perfect cell's highest filled level, 1.823 eV, is taken away. The shares are from VASP's projections on the atoms.

| Band | Level (eV) | Filling | Atoms spanned | Largest shares |
|---|---|---|---|---|
| 527 | 0.08 | 1.00 | 4.3 | Au116 29%, Au114 29%, Au115 26% |
| 528 | 1.91 | 0.00 | 37.6 | Au114 6%, Au116 6%, Au115 5% |

VASP's potentials at the atoms were these, in eV.

```
       1 -81.4154       2 -81.3811       3 -81.3165       4 -82.1532       5 -81.8825
       6 -81.8892       7 -82.0752       8 -81.4474       9 -81.4241      10 -81.2892
      11 -81.8819      12 -81.8551      13 -81.3935      14 -81.3988      15 -81.3594
      16 -81.9958      17 -81.9830      18 -81.8903      19 -82.0247      20 -81.3008
      21 -81.4573      22 -81.3765      23 -81.8854      24 -81.8499      25 -81.3672
      26 -81.4869      27 -81.3620      28 -81.9876      29 -81.8444      30 -81.9074
      31 -82.1008      32 -81.4087      33 -81.5151      34 -81.5042      35 -81.8714
      36 -81.8628      37 -81.2533      38 -81.4991      39 -81.2879      40 -82.0941
      41 -81.8326      42 -81.8790      43 -82.0056      44 -81.2488      45 -81.3353
      46 -81.2197      47 -81.8362      48 -81.8498      49 -81.2324      50 -81.3063
      51 -81.3896      52 -82.0237      53 -81.8647      54 -81.8527      55 -82.0783
      56 -81.3213      57 -81.3385      58 -81.2501      59 -81.8610      60 -81.8587
      61 -81.4090      62 -81.4492      63 -81.2529      64 -81.9050      65 -81.8709
      66 -81.9151      67 -82.0419      68 -81.3064      69 -81.3694      70 -81.4167
      71 -81.8775      72 -81.8168      73 -13.0713      74 -13.0294      75 -41.0153
      76 -40.9669      77 -40.9610      78 -40.9915      79 -40.9278      80 -40.9860
      81 -40.9723      82 -40.9346      83 -40.9526      84 -40.9901      85 -40.8388
      86 -40.8657      87 -40.9358      88 -40.9616      89 -40.8355      90 -40.9032
      91 -40.9831      92 -40.9672      93 -40.8446      94 -40.8430      95 -40.9044
      96 -40.9637      97 -40.9398      98 -40.9250      99 -41.7570     100 -79.5883
     101 -80.3410     102 -79.5580     103 -79.7275     104 -79.8489     105 -79.5485
     106 -80.2957     107 -79.4029     108 -79.5525     109 -79.4952     110 -79.5582
     111 -75.1406     112 -75.1168     113 -75.1015     114 -75.0409     115 -75.0554
     116 -75.0379     117 -92.0971     118 -92.0747     119 -92.1342     120 -92.1818
```

The point-charge model gives +0.157 eV for the images. Beyond 4.58 Å the 90 far atoms' potentials differ from the model's by +0.031 V, with a scatter of 0.041 V. So E_corr = 0.157 − (+1)(0.031) = +0.126 eV.

E_defect − E_perfect = −1438.5819 − (−1435.2602) = −3.322 eV.

With the second sampling of k the same atoms gave this.

```
   1 F= -.14385830E+04 E0= -.14385830E+04  d E =-.248759E-43
```

There the difference is −1438.5830 − (−1435.2788) = −3.304 eV. The error bar is √(0.017² + 0.041² + 0.005²), which is rounded to 0.05 eV.

Against the pure elements, with E_F = 0, E_f = −3.322 + (0.126) + (−21.035) − (−14.833) + (+1)(1.663) = −7.73 ± 0.05 eV. It becomes −7.73 + (−0.21) − (−8.74) = 0.80 eV when fixed by the rival phases.

##### Charge 0

VASP printed this energy after each step of the relaxation, in eV, and then these last iterations.

```
   1 F= -.14343110E+04 E0= -.14343100E+04  d E =-.185173E-02  mag=     0.9465
   1 F= -.14348378E+04 E0= -.14348376E+04  d E =-.143484E+04  mag=     0.9848
   2 F= -.14348698E+04 E0= -.14348697E+04  d E =-.143487E+04  mag=     0.9911
   3 F= -.14348888E+04 E0= -.14348887E+04  d E =-.143489E+04  mag=     0.9938
   4 F= -.14348972E+04 E0= -.14348971E+04  d E =-.143490E+04  mag=     0.9947
   5 F= -.14349009E+04 E0= -.14349008E+04  d E =-.143490E+04  mag=     0.9949
   6 F= -.14349053E+04 E0= -.14349052E+04  d E =-.143491E+04  mag=     0.9946
   7 F= -.14348886E+04 E0= -.14348885E+04  d E =-.143489E+04  mag=     0.9938
   8 F= -.14349090E+04 E0= -.14349089E+04  d E =-.143491E+04  mag=     0.9943
   9 F= -.14349005E+04 E0= -.14349004E+04  d E =-.143490E+04  mag=     0.9954
  10 F= -.14349071E+04 E0= -.14349070E+04  d E =-.143491E+04  mag=     0.9957
  11 F= -.14346226E+04 E0= -.14346225E+04  d E =-.143462E+04  mag=     0.9953
  12 F= -.14349097E+04 E0= -.14349096E+04  d E =-.143491E+04  mag=     0.9951
  13 F= -.14349054E+04 E0= -.14349053E+04  d E =-.143491E+04  mag=     0.9954
   1 F= -.14349057E+04 E0= -.14349056E+04  d E =-.198779E-03  mag=     0.9955

       N       E                     dE             d eps       ncg     rms          rms(c)
DAV:   1    -0.143490574683E+04   -0.14349E+04   -0.74031E-06  1104   0.706E-03    0.928E-03
DAV:   2    -0.143490574731E+04   -0.48777E-06   -0.27658E-06  1104   0.365E-03    0.881E-03
DAV:   3    -0.143490574725E+04    0.59852E-07   -0.69205E-07  1104   0.153E-03
   1 F= -.14349057E+04 E0= -.14349056E+04  d E =-.198779E-03  mag=     0.9955

  free  energy   TOTEN  =     -1434.90574725 eV
  energy  without entropy=    -1434.90554847  energy(sigma->0) =    -1434.90564786
```

It started from PET-MAD's structure, with the bonds round one or two ions bent to hold the extra charge, slightly shaken. In 15 steps F fell by 0.59 eV, E0 ended at −1434.9056 eV, and the largest force ended at 0.094 eV/Å. The cell's moment is 1.00 μB. The relaxation and the second sampling of k took 81 min of wall time on 16 CPU cores.

Its atoms are F 1 to 72, K 73 to 74, Zn 75 to 98, Sr 99, Ag 100 to 110, Au 111 to 116 and Tl 117 to 120. These are the relaxed atoms nearest to the defect, and any others that moved far or hold much spin, with the moments that VASP found in their spheres.

| Atom | From the defect (Å) | Offset x, y, z (Å) | Moved (Å) | Moment (μB) |
|---|---|---|---|---|
| Sr99 (the defect's) | 0.00 | 0.00 0.00 0.00 | 0.04 | 0.00 |
| F15 | 2.39 | 2.01 0.62 1.13 | 0.04 | 0.00 |
| F27 | 2.41 | 0.67 −1.98 1.20 | 0.09 | 0.00 |
| F8 | 2.42 | −0.59 2.09 −1.05 | 0.08 | 0.00 |
| F56 | 2.45 | −2.07 −0.80 −1.03 | 0.06 | 0.00 |
| F21 | 2.60 | 0.67 −1.89 −1.65 | 0.13 | 0.00 |
| F9 | 2.65 | 1.91 0.79 −1.66 | 0.16 | 0.00 |
| F14 | 2.65 | −0.68 1.87 1.74 | 0.15 | 0.00 |
| F26 | 2.70 | −1.91 −0.79 1.74 | 0.19 | 0.00 |
| F17 | 3.12 | −0.39 0.23 −3.09 | 0.16 | 0.00 |
| Ag103 | 3.16 | −1.37 −2.85 0.12 | 0.16 | 0.00 |
| Ag104 | 3.22 | 1.35 2.93 0.00 | 0.17 | 0.00 |
| F18 | 3.33 | 0.36 −0.20 3.30 | 0.08 | 0.00 |
| Zn81 | 3.48 | 1.46 −0.64 −3.09 | 0.09 | 0.00 |

VASP's levels round the last filled one were these, in eV.

```
 spin component 1
 k-point     1 :       0.2300   -0.2300    0.2920
  band No.  band energies     occupation
    523       1.0393      1.00000
    524       1.0612      1.00000
    525       1.1396      1.00000
    526       1.8479      1.00000
    527       1.9178      1.00000
    528       3.6057      0.99776
    529       3.8008      0.00000
    530       4.2356      0.00000
    531       4.3222      0.00000
    532       4.4044      0.00000
    533       4.7194      0.00000
    534       4.7872      0.00000
 spin component 2
 k-point     1 :       0.2300   -0.2300    0.2920
  band No.  band energies     occupation
    522       1.0116      1.00000
    523       1.0627      1.00000
    524       1.0779      1.00000
    525       1.1425      1.00000
    526       1.9176      1.00000
    527       2.0017      1.00000
    528       3.6861      0.00224
    529       3.8697      0.00000
    530       4.2763      0.00000
    531       4.3664      0.00000
    532       4.4677      0.00000
    533       4.8036      0.00000
```

The mean potential at the atoms differs from the perfect cell's so that −0.006 eV is added to each, and the perfect cell's highest filled level, 1.823 eV, is taken away. The shares are from VASP's projections on the atoms.

| Spin | Band | Level (eV) | Filling | Atoms spanned | Largest shares |
|---|---|---|---|---|---|
| up | 528 | 1.78 | 1.00 | 32 | Au116 7%, Au114 7%, Au111 6% |
| up | 529 | 1.97 | 0.00 | 34.1 | Au111 8%, Au113 8%, Au114 6% |
| down | 527 | 0.17 | 1.00 | 4 | Au116 30%, Au114 30%, Au115 26% |
| down | 528 | 1.86 | 0.00 | 34.5 | Au116 7%, Au114 6%, Au111 6% |

The orbital that holds the electron, or part of it, spans 32 atoms and lies near the conduction band's edge, so the electron has gone to the band. From this start the defect doesn't localise that carrier, so this isn't counted as a charge state of its own. The carrier is taken as free, which leaves out any weaker binding.

##### Its transition levels

Only charge +1 counts as a state of its own, so no level is found.

#### The O-on-F substitute, on site F4

##### Charge +1, with two parallel spins

VASP printed this energy after each step of the relaxation, in eV, and then these last iterations.

```
   1 F= -.14376976E+04 E0= -.14376921E+04  d E =-.110240E-01  mag=     2.0000
   1 F= -.14376768E+04 E0= -.14376724E+04  d E =-.143768E+04  mag=     2.0000
   2 F= -.14375951E+04 E0= -.14375899E+04  d E =-.143760E+04  mag=     2.0000
   3 F= -.14377076E+04 E0= -.14377037E+04  d E =-.143771E+04  mag=     2.0000
   4 F= -.14377570E+04 E0= -.14377534E+04  d E =-.143776E+04  mag=     2.0000
   5 F= -.14374574E+04 E0= -.14374544E+04  d E =-.143746E+04  mag=     2.0000
   6 F= -.14377582E+04 E0= -.14377550E+04  d E =-.143776E+04  mag=     2.0000
   7 F= -.14377690E+04 E0= -.14377659E+04  d E =-.143777E+04  mag=     2.0000
   8 F= -.14375072E+04 E0= -.14375045E+04  d E =-.143751E+04  mag=     2.0000
   9 F= -.14377548E+04 E0= -.14377518E+04  d E =-.143775E+04  mag=     2.0000
  10 F= -.14377766E+04 E0= -.14377733E+04  d E =-.143778E+04  mag=     2.0000
  11 F= -.14377317E+04 E0= -.14377287E+04  d E =-.143773E+04  mag=     2.0000
  12 F= -.14377201E+04 E0= -.14377175E+04  d E =-.143772E+04  mag=     2.0000
  13 F= -.14370356E+04 E0= -.14370350E+04  d E =-.143704E+04  mag=     2.0000
  14 F= -.14376996E+04 E0= -.14376979E+04  d E =-.143770E+04  mag=     2.0000
  15 F= -.14377332E+04 E0= -.14377310E+04  d E =-.143773E+04  mag=     2.0000
  16 F= -.14377429E+04 E0= -.14377406E+04  d E =-.143774E+04  mag=     2.0000
  17 F= -.14377057E+04 E0= -.14377034E+04  d E =-.143771E+04  mag=     2.0000
   1 F= -.14377460E+04 E0= -.14377436E+04  d E =-.475963E-02  mag=     2.0000
   1 F= -.14377778E+04 E0= -.14377750E+04  d E =-.561123E-02  mag=     2.0000

       N       E                     dE             d eps       ncg     rms          rms(c)
DAV:   1    -0.143778078462E+04   -0.14378E+04   -0.27550E-02  1440   0.103E-01    0.164E+00
DAV:   2    -0.143777763381E+04    0.31508E-02   -0.33879E-03  1208   0.667E-02    0.114E+00
DAV:   3    -0.143777784690E+04   -0.21309E-03   -0.10295E-03  1160   0.369E-02
   1 F= -.14377778E+04 E0= -.14377750E+04  d E =-.561123E-02  mag=     2.0000

  free  energy   TOTEN  =     -1437.77784690 eV
  energy  without entropy=    -1437.77223568  energy(sigma->0) =    -1437.77504129
```

It started from the neutral state's atoms. In 20 steps F fell by 0.08 eV, E0 ended at −1437.7750 eV, and the largest force ended at 0.247 eV/Å. The cell's moment was held at 2.00 μB. The relaxation and the second sampling of k took 166 min of wall time on 16 CPU cores.

Its atoms are O 1, F 2 to 72, K 73 to 74, Zn 75 to 98, Ag 99 to 110, Au 111 to 116 and Tl 117 to 120. These are the relaxed atoms nearest to the defect, and any others that moved far or hold much spin, with the moments that VASP found in their spheres.

| Atom | From the defect (Å) | Offset x, y, z (Å) | Moved (Å) | Moment (μB) |
|---|---|---|---|---|
| O1 (the defect's) | 0.00 | 0.00 0.00 0.00 | 0.16 | 0.28 |
| Au111 | 1.94 | 1.54 −0.61 −1.00 | 0.12 | 0.26 |
| Zn75 | 1.99 | 0.36 −0.15 1.95 | 0.18 | 0.00 |
| Ag99 | 2.28 | −0.77 1.89 −1.02 | 0.13 | 0.09 |
| Ag108 | 2.28 | −1.94 −0.69 −0.98 | 0.18 | 0.09 |
| F61 | 2.90 | −2.54 1.18 0.77 | 0.08 | 0.00 |
| F48 | 2.92 | −1.49 −1.02 2.29 | 0.05 | 0.00 |
| F36 | 2.95 | −0.21 1.81 2.32 | 0.05 | 0.00 |
| F34 | 2.96 | −0.47 0.17 −2.92 | 0.06 | 0.00 |
| F17 | 2.98 | 0.95 −2.15 1.83 | 0.08 | 0.00 |
| F5 | 3.01 | 2.24 0.72 1.87 | 0.07 | 0.00 |
| F28 | 3.02 | 1.34 2.70 0.12 | 0.07 | 0.03 |
| F52 | 3.06 | −1.19 −2.82 0.10 | 0.13 | 0.02 |
| Au113 | 3.62 | 2.83 2.00 −1.04 | 0.03 | 0.24 |
| Au112 | 3.77 | 0.25 −3.62 −1.04 | 0.13 | 0.16 |
| Au116 | 5.07 | −4.53 2.00 −1.08 | 0.05 | 0.20 |
| Au115 | 5.87 | −3.26 4.77 −1.04 | 0.08 | 0.17 |
| Au114 | 5.90 | −5.76 −0.70 −1.07 | 0.06 | 0.18 |

VASP's levels round the last filled one were these, in eV.

```
 spin component 1
 k-point     1 :       0.2300   -0.2300    0.2920
  band No.  band energies     occupation
    523       1.1425      1.00000
    524       1.1832      1.00000
    525       1.1890      1.00000
    526       1.2202      1.00000
    527       1.2624      1.00000
    528       1.3443      1.00000
    529       3.6433      0.00000
    530       3.9024      0.00000
    531       4.3350      0.00000
    532       4.4061      0.00000
    533       4.4974      0.00000
    534       4.8272      0.00000
 spin component 2
 k-point     1 :       0.2300   -0.2300    0.2920
  band No.  band energies     occupation
    521       1.1573      1.00000
    522       1.1883      1.00000
    523       1.2258      1.00000
    524       1.2642      1.00000
    525       1.3452      1.00000
    526       1.4245      0.88140
    527       1.4579      0.11860
    528       1.6770      0.00000
    529       3.7310      0.00000
    530       3.9871      0.00000
    531       4.3943      0.00000
    532       4.4492      0.00000
```

The mean potential at the atoms differs from the perfect cell's so that +0.004 eV is added to each, and the perfect cell's highest filled level, 1.823 eV, is taken away. The shares are from VASP's projections on the atoms.

| Spin | Band | Level (eV) | Filling | Atoms spanned | Largest shares |
|---|---|---|---|---|---|
| up | 528 | −0.47 | 1.00 | 8.7 | Ag103 21%, Ag107 18%, Ag109 13% |
| up | 529 | 1.82 | 0.00 | 26.7 | Au114 11%, Au116 8%, Au115 8% |
| down | 526 | −0.39 | 0.88 | 8.8 | O1 20%, Au111 17%, Ag99 14% |
| down | 527 | −0.36 | 0.12 | 6.8 | Au116 23%, Au114 21%, Au115 20% |

The orbital that holds the hole, or part of it, spans 6.8 atoms and lies near the valence band's edge, so the hole has gone to the band. From this start the defect doesn't localise that carrier, so this isn't counted as a charge state of its own. The carrier is taken as free, which leaves out any weaker binding.

##### Charge +1, another start, started with one Tl oxidised by two

VASP printed this energy after each step of the relaxation, in eV, and then these last iterations.

```
   1 F= -.14298747E+04 E0= -.14298624E+04  d E =-.245803E-01
   1 F= -.14353987E+04 E0= -.14353865E+04  d E =-.143540E+04
   2 F= -.14370235E+04 E0= -.14370124E+04  d E =-.143702E+04
   3 F= -.14374049E+04 E0= -.14373966E+04  d E =-.143740E+04
   4 F= -.14375737E+04 E0= -.14375653E+04  d E =-.143757E+04
   5 F= -.14376222E+04 E0= -.14376138E+04  d E =-.143762E+04
   6 F= -.14376459E+04 E0= -.14376378E+04  d E =-.143765E+04
   7 F= -.14376527E+04 E0= -.14376446E+04  d E =-.143765E+04
   8 F= -.14376559E+04 E0= -.14376481E+04  d E =-.143766E+04
   9 F= -.14376583E+04 E0= -.14376503E+04  d E =-.143766E+04
  10 F= -.14376594E+04 E0= -.14376514E+04  d E =-.143766E+04
  11 F= -.14376605E+04 E0= -.14376525E+04  d E =-.143766E+04
  12 F= -.14376616E+04 E0= -.14376536E+04  d E =-.143766E+04
  13 F= -.14376623E+04 E0= -.14376540E+04  d E =-.143766E+04
  14 F= -.14376626E+04 E0= -.14376547E+04  d E =-.143766E+04
  15 F= -.14376628E+04 E0= -.14376546E+04  d E =-.143766E+04
  16 F= -.14376632E+04 E0= -.14376552E+04  d E =-.143766E+04
   1 F= -.14376631E+04 E0= -.14376547E+04  d E =-.168275E-01

       N       E                     dE             d eps       ncg     rms          rms(c)
...
DAV:   6    -0.143766448869E+04   -0.15432E-02   -0.44831E-02  1488   0.472E-01    0.901E-01
DAV:   7    -0.143766359550E+04    0.89319E-03   -0.17421E-02  1088   0.207E-01    0.884E-01
DAV:   8    -0.143766394734E+04   -0.35185E-03   -0.22646E-02  1420   0.183E-01    0.129E+00
DAV:   9    -0.143766293068E+04    0.10167E-02   -0.23689E-02  1112   0.153E-01    0.875E-01
DAV:  10    -0.143766294147E+04   -0.10795E-04   -0.67733E-03  1004   0.854E-02    0.322E-01
DAV:  11    -0.143766314830E+04   -0.20683E-03   -0.48323E-04   652   0.589E-02
   1 F= -.14376631E+04 E0= -.14376547E+04  d E =-.168275E-01

  free  energy   TOTEN  =     -1437.66314830 eV
  energy  without entropy=    -1437.64632078  energy(sigma->0) =    -1437.65473454
```

It started from the atoms of charge 0, with that cation's neighbours drawn in. In 18 steps F fell by 7.79 eV, E0 ended at −1437.6547 eV, and the largest force ended at 0.057 eV/Å. Its electrons are even in number, and this run had no unpaired spins. The relaxation and the second sampling of k took 45 min of wall time on 16 CPU cores.

Its atoms are O 1, F 2 to 72, K 73 to 74, Zn 75 to 98, Ag 99 to 110, Au 111 to 116 and Tl 117 to 120. These are the relaxed atoms nearest to the defect, and any others that moved far.

| Atom | From the defect (Å) | Offset x, y, z (Å) | Moved (Å) |
|---|---|---|---|
| O1 (the defect's) | 0.00 | 0.00 0.00 0.00 | 0.19 |
| Au111 | 1.94 | 1.57 −0.49 −1.02 | 0.22 |
| Zn75 | 1.98 | 0.37 −0.17 1.94 | 0.22 |
| Ag108 | 2.25 | −1.93 −0.70 −0.93 | 0.20 |
| Ag99 | 2.31 | −0.80 1.91 −1.01 | 0.08 |
| F48 | 2.91 | −1.50 −1.04 2.27 | 0.10 |
| F61 | 2.91 | −2.55 1.17 0.77 | 0.09 |
| F34 | 2.94 | −0.47 0.16 −2.90 | 0.07 |
| F36 | 2.95 | −0.21 1.80 2.33 | 0.06 |
| F17 | 3.00 | 0.96 −2.17 1.84 | 0.10 |
| F5 | 3.04 | 2.26 0.71 1.91 | 0.06 |
| F28 | 3.05 | 1.39 2.70 0.17 | 0.11 |
| F52 | 3.13 | −1.19 −2.89 0.12 | 0.19 |
| Au113 | 3.63 | 2.87 2.00 −1.00 | 0.02 |

VASP's levels round the last filled one were these, in eV.

```
 k-point     1 :       0.2300   -0.2300    0.2920
  band No.  band energies     occupation
    522       1.1653      2.00000
    523       1.1912      2.00000
    524       1.2351      2.00000
    525       1.2544      2.00000
    526       1.3313      2.00000
    527       1.3901      1.55642
    528       1.4117      0.44358
    529       3.7040      0.00000
    530       3.9325      0.00000
    531       4.3650      0.00000
    532       4.4366      0.00000
    533       4.5266      0.00000
```

The mean potential at the atoms differs from the perfect cell's so that +0.006 eV is added to each, and the perfect cell's highest filled level, 1.823 eV, is taken away. The shares are from VASP's projections on the atoms.

| Band | Level (eV) | Filling | Atoms spanned | Largest shares |
|---|---|---|---|---|
| 527 | −0.43 | 0.78 | 6.4 | Au116 25%, Au114 21%, Au115 21% |
| 528 | −0.41 | 0.22 | 8.8 | Au111 19%, Au113 18%, O1 12% |

The orbital that holds the hole, or part of it, spans 6.4 atoms and lies near the valence band's edge, so the hole has gone to the band. From this start the defect doesn't localise that carrier, so this isn't counted as a charge state of its own. The carrier is taken as free, which leaves out any weaker binding.

##### Charge 0

VASP printed this energy after each step of the relaxation, in eV, and then these last iterations.

```
   1 F= -.14356978E+04 E0= -.14356971E+04  d E =-.136631E-02  mag=     1.0000
   1 F= -.14359722E+04 E0= -.14359714E+04  d E =-.143597E+04  mag=     1.0000
   2 F= -.14361391E+04 E0= -.14361378E+04  d E =-.143614E+04  mag=     1.0000
   3 F= -.14361805E+04 E0= -.14361797E+04  d E =-.143618E+04  mag=     1.0000
   4 F= -.14361639E+04 E0= -.14361630E+04  d E =-.143616E+04  mag=     1.0000
   5 F= -.14361705E+04 E0= -.14361697E+04  d E =-.143617E+04  mag=     1.0000
   6 F= -.14360738E+04 E0= -.14360736E+04  d E =-.143607E+04  mag=     1.0000
   7 F= -.14361825E+04 E0= -.14361821E+04  d E =-.143618E+04  mag=     1.0000
   8 F= -.14359961E+04 E0= -.14359961E+04  d E =-.143600E+04  mag=     1.0000
   9 F= -.14361735E+04 E0= -.14361731E+04  d E =-.143617E+04  mag=     0.9998
  10 F= -.14361764E+04 E0= -.14361760E+04  d E =-.143618E+04  mag=     0.9998
  11 F= -.14361847E+04 E0= -.14361842E+04  d E =-.143618E+04  mag=     0.9999
  12 F= -.14361941E+04 E0= -.14361935E+04  d E =-.143619E+04  mag=     1.0000
  13 F= -.14350566E+04 E0= -.14350543E+04  d E =-.143506E+04  mag=     1.0000
  14 F= -.14361735E+04 E0= -.14361727E+04  d E =-.143617E+04  mag=     1.0000
  15 F= -.14361923E+04 E0= -.14361910E+04  d E =-.143619E+04  mag=     1.0000
  16 F= -.14362025E+04 E0= -.14362017E+04  d E =-.143620E+04  mag=     1.0000
  17 F= -.14358396E+04 E0= -.14358396E+04  d E =-.143584E+04  mag=     1.0000
  18 F= -.14361620E+04 E0= -.14361616E+04  d E =-.143616E+04  mag=     0.9997
  19 F= -.14361988E+04 E0= -.14361982E+04  d E =-.143620E+04  mag=     0.9999
  20 F= -.14361988E+04 E0= -.14361985E+04  d E =-.143620E+04  mag=     1.0000
  21 F= -.14360437E+04 E0= -.14360437E+04  d E =-.143604E+04  mag=     1.0000
  22 F= -.14361951E+04 E0= -.14361950E+04  d E =-.143620E+04  mag=     0.9992
  23 F= -.14361858E+04 E0= -.14361858E+04  d E =-.143619E+04  mag=     0.9999
   1 F= -.14361861E+04 E0= -.14361861E+04  d E =-.895809E-04  mag=     0.9999
   1 F= -.14362047E+04 E0= -.14362036E+04  d E =-.217584E-02  mag=     1.0000

       N       E                     dE             d eps       ncg     rms          rms(c)
DAV:   1    -0.143620467247E+04   -0.14362E+04   -0.15018E-03  1144   0.164E-01    0.191E-01
DAV:   2    -0.143620469418E+04   -0.21710E-04   -0.58627E-04  1152   0.549E-02    0.171E-01
DAV:   3    -0.143620468909E+04    0.50956E-05   -0.95660E-05  1136   0.211E-02
   1 F= -.14362047E+04 E0= -.14362036E+04  d E =-.217584E-02  mag=     1.0000

  free  energy   TOTEN  =     -1436.20468909 eV
  energy  without entropy=    -1436.20251325  energy(sigma->0) =    -1436.20360117
```

It has 1 hole more than the nominal charges would give. It started from PET-MAD's structure, with the bonds round one or two ions bent to hold the extra charge, slightly shaken. In 26 steps F fell by 0.51 eV, E0 ended at −1436.2036 eV, and the largest force ended at 0.127 eV/Å. The cell's moment is 1.00 μB. The relaxation and the second sampling of k took 187 min of wall time on 16 CPU cores.

Its atoms are O 1, F 2 to 72, K 73 to 74, Zn 75 to 98, Ag 99 to 110, Au 111 to 116 and Tl 117 to 120. These are the relaxed atoms nearest to the defect, and any others that moved far or hold much spin, with the moments that VASP found in their spheres.

| Atom | From the defect (Å) | Offset x, y, z (Å) | Moved (Å) | Moment (μB) |
|---|---|---|---|---|
| O1 (the defect's) | 0.00 | 0.00 0.00 0.00 | 0.14 | 0.20 |
| Au111 | 1.94 | 1.55 −0.54 −1.04 | 0.15 | 0.19 |
| Zn75 | 1.95 | 0.35 −0.15 1.91 | 0.21 | 0.00 |
| Ag108 | 2.29 | −1.96 −0.66 −0.98 | 0.18 | 0.07 |
| Ag99 | 2.33 | −0.82 1.92 −1.03 | 0.10 | 0.04 |
| F61 | 2.91 | −2.55 1.18 0.76 | 0.07 | 0.00 |
| F48 | 2.93 | −1.52 −1.01 2.29 | 0.05 | 0.00 |
| F36 | 2.95 | −0.23 1.83 2.31 | 0.05 | 0.00 |
| F34 | 3.00 | −0.51 0.19 −2.95 | 0.08 | 0.00 |
| F17 | 3.01 | 0.95 −2.16 1.86 | 0.06 | 0.00 |
| F5 | 3.03 | 2.24 0.74 1.90 | 0.05 | 0.00 |
| F28 | 3.06 | 1.36 2.74 0.11 | 0.11 | 0.02 |
| F52 | 3.07 | −1.20 −2.83 0.10 | 0.15 | 0.01 |
| Au113 | 3.65 | 2.85 2.02 −1.05 | 0.02 | 0.20 |
| Au112 | 3.78 | 0.26 −3.62 −1.05 | 0.13 | 0.10 |

VASP's levels round the last filled one were these, in eV.

```
 spin component 1
 k-point     1 :       0.2300   -0.2300    0.2920
  band No.  band energies     occupation
    523       1.1540      1.00000
    524       1.1686      1.00000
    525       1.2421      1.00000
    526       1.2865      1.00000
    527       1.4537      1.00000
    528       1.7855      1.00000
    529       3.7352      0.00000
    530       3.9406      0.00000
    531       4.3212      0.00000
    532       4.4268      0.00000
    533       4.5648      0.00000
    534       4.8010      0.00000
 spin component 2
 k-point     1 :       0.2300   -0.2300    0.2920
  band No.  band energies     occupation
    522       1.1121      1.00000
    523       1.1619      1.00000
    524       1.2404      1.00000
    525       1.3529      1.00000
    526       1.5666      1.00000
    527       1.8231      0.96520
    528       1.8744      0.03481
    529       3.7752      0.00000
    530       3.9767      0.00000
    531       4.3365      0.00000
    532       4.4558      0.00000
    533       4.5995      0.00000
```

The mean potential at the atoms differs from the perfect cell's so that 0.000 eV is added to each, and the perfect cell's highest filled level, 1.823 eV, is taken away. The shares are from VASP's projections on the atoms.

| Spin | Band | Level (eV) | Filling | Atoms spanned | Largest shares |
|---|---|---|---|---|---|
| up | 528 | −0.04 | 1.00 | 4.1 | Au116 31%, Au114 28%, Au115 26% |
| up | 529 | 1.91 | 0.00 | 34.1 | Au113 8%, Au114 7%, Au112 6% |
| down | 527 | 0.00 | 0.97 | 4.5 | Au116 29%, Au114 27%, Au115 25% |
| down | 528 | 0.05 | 0.03 | 6.8 | Au111 22%, Au113 21%, O1 17% |

E_defect − E_perfect = −1436.2036 − (−1435.2602) = −0.943 eV.

With the second sampling of k the same atoms gave this.

```
   1 F= -.14361617E+04 E0= -.14361617E+04  d E =-.759346E-05  mag=     1.0000
```

There the difference is −1436.1617 − (−1435.2788) = −0.883 eV. The error bar is √(0.061² + 0.006²), which is rounded to 0.06 eV.

Against the pure elements, with E_F = 0, E_f = −0.943 + (−2.857) − (−5.676) = 1.88 ± 0.06 eV. It becomes 1.88 + (−2.00) − (−0.40) = 0.27 eV when fixed by the rival phases.

##### Charge −1

VASP printed this energy after each step of the relaxation, in eV, and then these last iterations.

```
   1 F= -.14332148E+04 E0= -.14332148E+04  d E =-.127336E-29
   1 F= -.14340083E+04 E0= -.14340083E+04  d E =-.143401E+04
   2 F= -.14341125E+04 E0= -.14341125E+04  d E =-.143411E+04
   3 F= -.14341732E+04 E0= -.14341732E+04  d E =-.143417E+04
   4 F= -.14341846E+04 E0= -.14341846E+04  d E =-.143418E+04
   5 F= -.14341889E+04 E0= -.14341889E+04  d E =-.143419E+04
   6 F= -.14341918E+04 E0= -.14341918E+04  d E =-.143419E+04
   7 F= -.14341934E+04 E0= -.14341934E+04  d E =-.143419E+04
   8 F= -.14341943E+04 E0= -.14341943E+04  d E =-.143419E+04
   9 F= -.14341943E+04 E0= -.14341943E+04  d E =-.143419E+04
  10 F= -.14341950E+04 E0= -.14341950E+04  d E =-.143419E+04
   1 F= -.14341953E+04 E0= -.14341953E+04  d E =-.223294E-33

       N       E                     dE             d eps       ncg     rms          rms(c)
...
DAV:   6    -0.143419859363E+04    0.44818E-02   -0.12599E-02  1440   0.268E-01    0.421E-01
DAV:   7    -0.143419604186E+04    0.25518E-02   -0.96734E-03  1520   0.354E-01    0.171E-01
DAV:   8    -0.143419554749E+04    0.49437E-03   -0.56072E-03  1448   0.215E-01    0.869E-02
DAV:   9    -0.143419516535E+04    0.38214E-03   -0.40991E-04   656   0.246E-01    0.775E-02
DAV:  10    -0.143419520637E+04   -0.41024E-04   -0.34959E-03  1168   0.165E-01    0.908E-02
DAV:  11    -0.143419530444E+04   -0.98061E-04   -0.15012E-03   984   0.793E-02
   1 F= -.14341953E+04 E0= -.14341953E+04  d E =-.223294E-33

  free  energy   TOTEN  =     -1434.19530444 eV
  energy  without entropy=    -1434.19530444  energy(sigma->0) =    -1434.19530444
```

At this charge every ion could keep its nominal one. It started from the perfect crystal's positions, slightly shaken. In 12 steps F fell by 0.98 eV, E0 ended at −1434.1953 eV, and the largest force ended at 0.037 eV/Å. Its electrons are even in number, and this run had no unpaired spins. The relaxation and the second sampling of k took 37 min of wall time on 16 CPU cores.

Its atoms are O 1, F 2 to 72, K 73 to 74, Zn 75 to 98, Ag 99 to 110, Au 111 to 116 and Tl 117 to 120. These are the relaxed atoms nearest to the defect, and any others that moved far.

| Atom | From the defect (Å) | Offset x, y, z (Å) | Moved (Å) |
|---|---|---|---|
| O1 (the defect's) | 0.00 | 0.00 0.00 0.00 | 0.11 |
| Zn75 | 1.91 | 0.37 −0.14 1.86 | 0.22 |
| Au111 | 1.97 | 1.52 −0.65 −1.08 | 0.08 |
| Ag99 | 2.29 | −0.73 1.90 −1.05 | 0.17 |
| Ag108 | 2.30 | −1.94 −0.66 −1.04 | 0.18 |
| F61 | 2.93 | −2.57 1.21 0.75 | 0.11 |
| F48 | 2.94 | −1.52 −1.01 2.31 | 0.07 |
| F36 | 2.98 | −0.23 1.85 2.32 | 0.07 |
| F17 | 3.05 | 0.98 −2.17 1.91 | 0.08 |
| F52 | 3.07 | −1.20 −2.82 0.12 | 0.17 |
| F5 | 3.08 | 2.28 0.74 1.94 | 0.09 |
| F34 | 3.08 | −0.53 0.21 −3.03 | 0.13 |
| F28 | 3.11 | 1.38 2.79 0.14 | 0.16 |
| Au113 | 3.68 | 2.87 2.04 −1.07 | 0.02 |

VASP's levels round the last filled one were these, in eV.

```
 k-point     1 :       0.2300   -0.2300    0.2920
  band No.  band energies     occupation
    523       1.1220      2.00000
    524       1.1782      2.00000
    525       1.7635      2.00000
    526       1.8092      2.00000
    527       2.0366      2.00000
    528       2.2256      2.00000
    529       3.7479      0.00000
    530       3.9813      0.00000
    531       4.2922      0.00000
    532       4.4463      0.00000
    533       4.5841      0.00000
    534       4.7740      0.00000
```

The mean potential at the atoms differs from the perfect cell's so that +0.001 eV is added to each, and the perfect cell's highest filled level, 1.823 eV, is taken away. The shares are from VASP's projections on the atoms.

| Band | Level (eV) | Filling | Atoms spanned | Largest shares |
|---|---|---|---|---|
| 527 | 0.22 | 1.00 | 5.4 | O1 26%, Au111 26%, Ag99 15% |
| 528 | 0.40 | 1.00 | 5.7 | Au111 26%, Au113 22%, Au112 19% |
| 529 | 1.93 | 0.00 | 32.4 | Au114 9%, Au115 6%, Au116 6% |

VASP's potentials at the atoms were these, in eV.

```
       1 -75.7626       2 -81.3202       3 -81.4406       4 -81.2448       5 -81.7023
       6 -81.9445       7 -81.7975       8 -80.9692       9 -81.4166      10 -81.4052
      11 -81.9083      12 -81.9536      13 -81.3473      14 -81.4236      15 -81.3518
      16 -82.1226      17 -81.7437      18 -81.8828      19 -82.0824      20 -81.3074
      21 -81.4097      22 -81.2748      23 -81.9164      24 -81.9319      25 -81.4955
      26 -81.3381      27 -81.2504      28 -81.7998      29 -81.9417      30 -81.9568
      31 -82.0706      32 -81.2945      33 -81.4401      34 -81.2679      35 -81.9620
      36 -81.6779      37 -81.2409      38 -81.4192      39 -81.2294      40 -82.1888
      41 -81.9638      42 -81.9759      43 -82.0475      44 -81.3033      45 -81.3511
      46 -81.2582      47 -81.9442      48 -81.7069      49 -81.2542      50 -81.4257
      51 -81.2820      52 -81.8683      53 -81.9726      54 -81.9539      55 -82.0575
      56 -81.2825      57 -81.3762      58 -81.3861      59 -81.9025      60 -81.8005
      61 -81.2854      62 -81.5200      63 -81.2397      64 -82.0243      65 -81.8325
      66 -82.0174      67 -81.9025      68 -81.3573      69 -81.3513      70 -81.5152
      71 -81.9417      72 -81.9500      73 -13.2235      74 -13.0889      75 -40.6191
      76 -41.0718      77 -40.9389      78 -40.9716      79 -41.0665      80 -41.0514
      81 -40.9618      82 -40.8889      83 -40.8750      84 -41.0308      85 -40.8582
      86 -40.9962      87 -41.0679      88 -41.0694      89 -40.8535      90 -41.0704
      91 -40.8867      92 -41.0419      93 -40.8887      94 -41.0233      95 -41.0626
      96 -41.0616      97 -40.9616      98 -40.8478      99 -79.3391     100 -80.3744
     101 -79.4934     102 -79.7123     103 -79.4669     104 -79.6280     105 -79.7301
     106 -80.3238     107 -79.4806     108 -79.3285     109 -79.4964     110 -79.6098
     111 -74.8943     112 -74.9758     113 -74.9483     114 -75.2018     115 -75.2202
     116 -75.1452     117 -92.1609     118 -92.1829     119 -92.2125     120 -92.1415
```

The point-charge model gives +0.157 eV for the images. Beyond 4.58 Å the 89 far atoms' potentials differ from the model's by −0.004 V, with a scatter of 0.035 V. So E_corr = 0.157 − (−1)(−0.004) = +0.153 eV.

E_defect − E_perfect = −1434.1953 − (−1435.2602) = 1.065 eV.

With the second sampling of k the same atoms gave this.

```
   1 F= -.14342243E+04 E0= -.14342243E+04  d E =-.128255E-19
```

There the difference is −1434.2243 − (−1435.2788) = 1.055 eV. The error bar is √(0.010² + 0.035² + 0.000²), which is rounded to 0.04 eV.

Against the pure elements, with E_F = 0, E_f = 1.065 + (0.153) + (−2.857) − (−5.676) + (−1)(1.663) = 2.37 ± 0.04 eV. It becomes 2.37 + (−2.00) − (−0.40) = 0.77 eV when fixed by the rival phases.

##### Its transition levels

Its lowest states cross where E_F = (2.37 − (1.88))/1 = 0.50 eV, from 0 to −1.

#### The H interstitial, from void 3

##### Charge +1

VASP printed this energy after each step of the relaxation, in eV, and then these last iterations.

```
   1 F= -.14406337E+04 E0= -.14406337E+04  d E =-.840564E-13
   1 F= -.14408069E+04 E0= -.14408069E+04  d E =-.144081E+04
   2 F= -.14408348E+04 E0= -.14408348E+04  d E =-.144083E+04
   3 F= -.14408425E+04 E0= -.14408425E+04  d E =-.144084E+04
   4 F= -.14408458E+04 E0= -.14408458E+04  d E =-.144085E+04
   5 F= -.14408470E+04 E0= -.14408470E+04  d E =-.144085E+04
   6 F= -.14408479E+04 E0= -.14408479E+04  d E =-.144085E+04
   1 F= -.14408482E+04 E0= -.14408482E+04  d E =-.300178E-31

       N       E                     dE             d eps       ncg     rms          rms(c)
...
DAV:   3    -0.144085666597E+04    0.11053E-01   -0.93040E-03  1184   0.505E-01    0.490E-01
DAV:   4    -0.144084716998E+04    0.94960E-02   -0.46802E-02  1896   0.113E+00    0.189E-01
DAV:   5    -0.144085035901E+04   -0.31890E-02   -0.40322E-02  1096   0.345E-01    0.344E-01
DAV:   6    -0.144084860976E+04    0.17493E-02   -0.70841E-03  1448   0.217E-01    0.129E-01
DAV:   7    -0.144084832519E+04    0.28456E-03   -0.26026E-03  1384   0.223E-01    0.462E-02
DAV:   8    -0.144084820137E+04    0.12382E-03   -0.33544E-04   584   0.102E-01
   1 F= -.14408482E+04 E0= -.14408482E+04  d E =-.300178E-31

  free  energy   TOTEN  =     -1440.84820137 eV
  energy  without entropy=    -1440.84820137  energy(sigma->0) =    -1440.84820137
```

At this charge every ion could keep its nominal one. It started from PET-MAD's structure, slightly shaken. In 8 steps F fell by 0.21 eV, E0 ended at −1440.8482 eV, and the largest force ended at 0.023 eV/Å. Its electrons are even in number, and this run had no unpaired spins. The relaxation and the second sampling of k took 18 min of wall time on 16 CPU cores.

Its atoms are H 1, F 2 to 73, K 74 to 75, Zn 76 to 99, Ag 100 to 111, Au 112 to 117 and Tl 118 to 121. These are the relaxed atoms nearest to the defect, and any others that moved far.

| Atom | From the defect (Å) | Offset x, y, z (Å) | Moved (Å) |
|---|---|---|---|
| H1 (the defect's) | 0.00 | 0.00 0.00 0.00 |  |
| Au114 | 1.70 | −0.68 −1.56 −0.03 | 0.16 |
| Au113 | 1.71 | 0.73 1.55 −0.02 | 0.17 |
| F56 | 2.55 | 2.17 0.71 −1.14 | 0.13 |
| F32 | 2.60 | 0.88 −2.16 −1.16 | 0.11 |
| F29 | 2.60 | −2.19 −0.88 1.09 | 0.11 |
| F53 | 2.64 | −0.76 2.28 1.10 | 0.09 |
| F66 | 2.78 | 0.01 0.01 2.78 | 0.09 |
| F7 | 2.89 | 0.02 −0.04 −2.89 | 0.09 |
| F47 | 3.23 | −1.34 2.30 −1.82 | 0.06 |
| F26 | 3.24 | 1.45 −2.32 1.73 | 0.07 |
| F14 | 3.24 | 2.67 0.47 1.78 | 0.07 |
| F23 | 3.26 | −2.65 −0.51 −1.83 | 0.06 |
| K75 | 3.35 | −3.04 1.40 −0.01 | 0.02 |

VASP's levels round the last filled one were these, in eV.

```
 k-point     1 :       0.2300   -0.2300    0.2920
  band No.  band energies     occupation
    523       1.1476      2.00000
    524       1.1751      2.00000
    525       1.2085      2.00000
    526       1.2561      2.00000
    527       1.3426      2.00000
    528       1.8943      2.00000
    529       2.8713      0.00000
    530       3.7338      0.00000
    531       3.9086      0.00000
    532       4.3425      0.00000
    533       4.4007      0.00000
    534       4.5139      0.00000
```

The mean potential at the atoms differs from the perfect cell's so that −0.001 eV is added to each, and the perfect cell's highest filled level, 1.823 eV, is taken away. The shares are from VASP's projections on the atoms.

| Band | Level (eV) | Filling | Atoms spanned | Largest shares |
|---|---|---|---|---|
| 528 | 0.07 | 1.00 | 4 | Au115 30%, Au117 29%, Au116 27% |
| 529 | 1.05 | 0.00 | 5.3 | Au114 29%, Au113 28%, H1 7% |

VASP's potentials at the atoms were these, in eV.

```
       1 -38.1482       2 -81.2473       3 -81.2623       4 -81.2202       5 -82.4610
       6 -81.9047       7 -81.9107       8 -82.4012       9 -81.1906      10 -81.2402
      11 -81.2398      12 -81.7770      13 -81.7889      14 -81.2395      15 -81.2498
      16 -81.2055      17 -82.0239      18 -81.9160      19 -81.8856      20 -82.0497
      21 -81.2020      22 -81.2750      23 -81.2514      24 -81.8411      25 -81.7559
      26 -81.4132      27 -81.3577      28 -81.2130      29 -82.4760      30 -81.7490
      31 -81.9330      32 -82.5489      33 -81.2247      34 -81.3353      35 -81.3723
      36 -81.8787      37 -81.8307      38 -81.1990      39 -81.2922      40 -81.1491
      41 -82.1079      42 -81.7980      43 -81.7983      44 -82.0355      45 -81.1620
      46 -81.2260      47 -81.2826      48 -81.8817      49 -81.8544      50 -81.1946
      51 -81.2296      52 -81.1951      53 -82.5018      54 -81.8163      55 -81.7641
      56 -82.5050      57 -81.2351      58 -81.2565      59 -81.2147      60 -81.7801
      61 -81.8551      62 -81.3725      63 -81.3626      64 -81.1516      65 -81.9620
      66 -81.8608      67 -81.8271      68 -82.1247      69 -81.1893      70 -81.2999
      71 -81.3955      72 -81.7804      73 -81.7485      74 -13.0688      75 -13.1529
      76 -40.9835      77 -40.8781      78 -40.8252      79 -40.8866      80 -40.8682
      81 -41.0174      82 -40.8383      83 -40.8356      84 -41.0118      85 -40.9896
      86 -40.7788      87 -40.7813      88 -40.8633      89 -41.0157      90 -40.7765
      91 -40.8505      92 -41.0185      93 -40.8748      94 -40.8084      95 -40.7989
      96 -40.8454      97 -40.8614      98 -40.8354      99 -40.8073     100 -79.6190
     101 -80.1550     102 -79.2878     103 -79.6392     104 -79.3447     105 -79.4318
     106 -79.6669     107 -80.1517     108 -79.2621     109 -79.6347     110 -79.3344
     111 -79.4207     112 -76.3201     113 -76.9540     114 -76.9787     115 -75.0872
     116 -75.0809     117 -75.0976     118 -91.9861     119 -91.9823     120 -91.9932
     121 -91.9722
```

The point-charge model gives +0.157 eV for the images. Beyond 4.58 Å the 93 far atoms' potentials differ from the model's by −0.024 V, with a scatter of 0.050 V. So E_corr = 0.157 − (+1)(−0.024) = +0.181 eV.

E_defect − E_perfect = −1440.8482 − (−1435.2602) = −5.588 eV.

With the second sampling of k the same atoms gave this.

```
   1 F= -.14410955E+04 E0= -.14410955E+04  d E =-.293354E-22
```

There the difference is −1441.0956 − (−1435.2788) = −5.817 eV. The error bar is √(0.229² + 0.050² + 0.002²), which is rounded to 0.24 eV.

Against the pure elements, with E_F = 0, E_f = −5.588 + (0.181) − (−3.410) + (+1)(1.663) = −0.33 ± 0.24 eV. It becomes −0.33 − (−1.27) = 0.93 eV when fixed by the rival phases.

##### Charge +1, another start, started as a proton on F

VASP printed this energy after each step of the relaxation, in eV, and then these last iterations.

```
   1 F= -.14381247E+04 E0= -.14381247E+04  d E =-.269446E-32
   1 F= -.14394146E+04 E0= -.14394146E+04  d E =-.143941E+04
   2 F= -.14397442E+04 E0= -.14397442E+04  d E =-.143974E+04
   3 F= -.14398865E+04 E0= -.14398865E+04  d E =-.143989E+04
   4 F= -.14399760E+04 E0= -.14399760E+04  d E =-.143998E+04
   5 F= -.14398995E+04 E0= -.14398995E+04  d E =-.143990E+04
   6 F= -.14400577E+04 E0= -.14400577E+04  d E =-.144006E+04
   7 F= -.14401298E+04 E0= -.14401298E+04  d E =-.144013E+04
   8 F= -.14401374E+04 E0= -.14401374E+04  d E =-.144014E+04
   9 F= -.14401702E+04 E0= -.14401702E+04  d E =-.144017E+04
  10 F= -.14401812E+04 E0= -.14401812E+04  d E =-.144018E+04
  11 F= -.14401962E+04 E0= -.14401962E+04  d E =-.144020E+04
  12 F= -.14401996E+04 E0= -.14401996E+04  d E =-.144020E+04
  13 F= -.14402044E+04 E0= -.14402044E+04  d E =-.144020E+04
  14 F= -.14402079E+04 E0= -.14402079E+04  d E =-.144021E+04
  15 F= -.14402119E+04 E0= -.14402119E+04  d E =-.144021E+04
  16 F= -.14402141E+04 E0= -.14402141E+04  d E =-.144021E+04
  17 F= -.14402152E+04 E0= -.14402152E+04  d E =-.144022E+04
  18 F= -.14402160E+04 E0= -.14402160E+04  d E =-.144022E+04
   1 F= -.14402181E+04 E0= -.14402181E+04  d E =-.181592E-35
   1 F= -.14401578E+04 E0= -.14401578E+04  d E =-.614329E-34
   1 F= -.14402175E+04 E0= -.14402175E+04  d E =-.335374E-35

       N       E                     dE             d eps       ncg     rms          rms(c)
...
DAV:   8    -0.144021820413E+04    0.87000E-02   -0.55245E-02  1560   0.102E+00    0.371E-01
DAV:   9    -0.144022228229E+04   -0.40782E-02   -0.62810E-02  1536   0.793E-01    0.567E-01
DAV:  10    -0.144022001790E+04    0.22644E-02   -0.33684E-02  1496   0.484E-01    0.432E-01
DAV:  11    -0.144021843066E+04    0.15872E-02   -0.96020E-03  1520   0.314E-01    0.243E-01
DAV:  12    -0.144021757326E+04    0.85741E-03   -0.69400E-03  1464   0.234E-01    0.622E-02
DAV:  13    -0.144021754021E+04    0.33048E-04   -0.62771E-04   672   0.205E-01
   1 F= -.14402175E+04 E0= -.14402175E+04  d E =-.335374E-35

  free  energy   TOTEN  =     -1440.21754021 eV
  energy  without entropy=    -1440.21754021  energy(sigma->0) =    -1440.21754021
```

At this charge every ion could keep its nominal one. It started from the perfect crystal's positions. In 22 steps F fell by 2.09 eV, E0 ended at −1440.2175 eV, and the largest force ended at 0.051 eV/Å. Its electrons are even in number, and this run had no unpaired spins. The relaxation and the second sampling of k took 37 min of wall time on 16 CPU cores.

Its atoms are H 1, F 2 to 73, K 74 to 75, Zn 76 to 99, Ag 100 to 111, Au 112 to 117 and Tl 118 to 121. These are the relaxed atoms nearest to the defect, and any others that moved far.

| Atom | From the defect (Å) | Offset x, y, z (Å) | Moved (Å) |
|---|---|---|---|
| H1 (the defect's) | 0.00 | 0.00 0.00 0.00 |  |
| F56 | 1.15 | −0.47 −1.04 0.05 | 0.47 |
| F8 | 1.16 | 0.50 1.04 0.06 | 0.52 |
| F36 | 2.37 | 0.88 −0.39 −2.17 | 0.12 |
| F31 | 2.40 | −1.48 0.72 −1.75 | 0.10 |
| K74 | 2.54 | 1.90 −0.82 1.47 | 0.39 |
| Au113 | 2.59 | −2.17 −0.61 1.29 | 0.09 |
| Zn85 | 2.63 | 0.33 1.59 −2.07 | 0.17 |
| Zn89 | 2.63 | −0.99 −1.22 −2.11 | 0.22 |
| Au112 | 2.64 | −0.91 2.13 1.27 | 0.06 |
| F59 | 3.22 | 1.89 −2.54 −0.55 | 0.06 |
| F11 | 3.24 | 3.19 0.22 −0.55 | 0.07 |
| F14 | 3.36 | −0.10 −1.58 2.97 | 0.12 |
| F2 | 3.45 | 1.21 1.26 2.98 | 0.10 |

VASP's levels round the last filled one were these, in eV.

```
 k-point     1 :       0.2300   -0.2300    0.2920
  band No.  band energies     occupation
    523       1.1816      2.00000
    524       1.2170      2.00000
    525       1.2537      2.00000
    526       1.3574      2.00000
    527       1.4919      2.00000
    528       1.8675      2.00000
    529       3.4834      0.00000
    530       3.8665      0.00000
    531       4.1688      0.00000
    532       4.3802      0.00000
    533       4.4660      0.00000
    534       4.7784      0.00000
```

The mean potential at the atoms differs from the perfect cell's so that −0.003 eV is added to each, and the perfect cell's highest filled level, 1.823 eV, is taken away. The shares are from VASP's projections on the atoms.

| Band | Level (eV) | Filling | Atoms spanned | Largest shares |
|---|---|---|---|---|
| 528 | 0.04 | 1.00 | 4 | Au115 32%, Au117 28%, Au116 25% |
| 529 | 1.66 | 0.00 | 13.8 | Au112 19%, Au113 14%, Au114 9% |

VASP's potentials at the atoms were these, in eV.

```
       1 -40.5012       2 -81.4100       3 -81.3294       4 -81.5044       5 -82.2204
       6 -81.8357       7 -82.0522       8 -83.7945       9 -81.2613      10 -81.3229
      11 -81.3401      12 -81.7494      13 -81.8094      14 -81.3658      15 -81.2175
      16 -81.1801      17 -82.1198      18 -81.8524      19 -82.0123      20 -82.1145
      21 -81.3060      22 -81.3000      23 -81.2361      24 -81.9872      25 -81.8248
      26 -81.4593      27 -81.2524      28 -81.4866      29 -82.0271      30 -81.8275
      31 -82.1089      32 -82.3204      33 -81.1761      34 -81.2785      35 -81.3234
      36 -82.0318      37 -81.7391      38 -81.1493      39 -81.1967      40 -81.1237
      41 -82.0751      42 -81.7967      43 -81.7907      44 -81.9918      45 -81.2111
      46 -81.1816      47 -81.2107      48 -81.9842      49 -81.7824      50 -81.1870
      51 -81.2682      52 -81.1780      53 -82.0926      54 -81.8313      55 -81.7700
      56 -83.8042      57 -81.2069      58 -81.2400      59 -81.2970      60 -81.7126
      61 -81.7478      62 -81.2939      63 -81.3942      64 -81.1571      65 -82.0890
      66 -81.8017      67 -81.8512      68 -82.0970      69 -81.2912      70 -81.2372
      71 -81.4709      72 -81.7871      73 -81.7913      74 -13.3592      75 -13.0016
      76 -40.8803      77 -40.8826      78 -40.8635      79 -40.8593      80 -40.9274
      81 -41.0761      82 -40.9402      83 -40.8112      84 -40.8677      85 -41.2955
      86 -40.7391      87 -40.8659      88 -40.8841      89 -41.3170      90 -40.7120
      91 -40.9461      92 -40.8698      93 -40.8603      94 -40.7386      95 -40.8815
      96 -40.9103      97 -40.8597      98 -40.8440      99 -40.7544     100 -79.5141
     101 -80.1828     102 -79.3118     103 -79.7857     104 -79.2936     105 -79.4744
     106 -79.7557     107 -80.1479     108 -79.3100     109 -79.5436     110 -79.3330
     111 -79.4181     112 -75.3311     113 -75.3459     114 -75.3821     115 -75.0966
     116 -75.1645     117 -75.1538     118 -91.9698     119 -92.0328     120 -91.9973
     121 -91.9299
```

The point-charge model gives +0.157 eV for the images. Beyond 4.58 Å the 90 far atoms' potentials differ from the model's by −0.025 V, with a scatter of 0.056 V. So E_corr = 0.157 − (+1)(−0.025) = +0.182 eV.

E_defect − E_perfect = −1440.2175 − (−1435.2602) = −4.957 eV.

With the second sampling of k the same atoms gave this.

```
   1 F= -.14402166E+04 E0= -.14402166E+04  d E =-.107997E-15
```

There the difference is −1440.2167 − (−1435.2788) = −4.938 eV. The error bar is √(0.019² + 0.056² + 0.001²), which is rounded to 0.06 eV.

Against the pure elements, with E_F = 0, E_f = −4.957 + (0.182) − (−3.410) + (+1)(1.663) = 0.30 ± 0.06 eV. It becomes 0.30 − (−1.27) = 1.56 eV when fixed by the rival phases. The first start shown for this charge has a formation energy lower by 0.632 eV, and that one counts.

##### Charge 0

VASP printed this energy after each step of the relaxation, in eV, and then these last iterations.

```
   1 F= -.14377181E+04 E0= -.14377181E+04  d E =-.124883E-25  mag=     1.0000
   1 F= -.14379145E+04 E0= -.14379145E+04  d E =-.143791E+04  mag=     1.0000
   2 F= -.14380564E+04 E0= -.14380564E+04  d E =-.143806E+04  mag=     1.0000
   3 F= -.14380721E+04 E0= -.14380721E+04  d E =-.143807E+04  mag=     1.0000
   4 F= -.14380852E+04 E0= -.14380852E+04  d E =-.143809E+04  mag=     1.0000
   5 F= -.14380887E+04 E0= -.14380887E+04  d E =-.143809E+04  mag=     1.0000
   6 F= -.14380916E+04 E0= -.14380916E+04  d E =-.143809E+04  mag=     1.0000
   7 F= -.14380868E+04 E0= -.14380868E+04  d E =-.143809E+04  mag=     1.0000
   8 F= -.14380952E+04 E0= -.14380952E+04  d E =-.143810E+04  mag=     1.0000
   9 F= -.14380946E+04 E0= -.14380946E+04  d E =-.143809E+04  mag=     1.0000
  10 F= -.14380950E+04 E0= -.14380950E+04  d E =-.143810E+04  mag=     1.0000
  11 F= -.14379981E+04 E0= -.14379981E+04  d E =-.143800E+04  mag=     1.0000
  12 F= -.14380959E+04 E0= -.14380959E+04  d E =-.143810E+04  mag=     1.0000
  13 F= -.14380398E+04 E0= -.14380398E+04  d E =-.143804E+04  mag=     1.0000
   1 F= -.14380967E+04 E0= -.14380967E+04  d E =-.342611E-37  mag=     1.0000

       N       E                     dE             d eps       ncg     rms          rms(c)
DAV:   1    -0.143809667715E+04   -0.14381E+04   -0.47566E-04  1144   0.380E-02    0.648E-02
DAV:   2    -0.143809667865E+04   -0.14984E-05   -0.50912E-05  1104   0.156E-02    0.573E-02
DAV:   3    -0.143809668094E+04   -0.22884E-05   -0.12256E-05  1088   0.623E-03
   1 F= -.14380967E+04 E0= -.14380967E+04  d E =-.342611E-37  mag=     1.0000

  free  energy   TOTEN  =     -1438.09668094 eV
  energy  without entropy=    -1438.09668094  energy(sigma->0) =    -1438.09668094
```

It has 1 electron more than the nominal charges would give. It started from PET-MAD's structure, with the bonds round one or two ions bent to hold the extra charge, slightly shaken. In 15 steps F fell by 0.38 eV, E0 ended at −1438.0967 eV, and the largest force ended at 0.064 eV/Å. The cell's moment is 1.00 μB. The relaxation and the second sampling of k took 61 min of wall time on 16 CPU cores.

Its atoms are H 1, F 2 to 73, K 74 to 75, Zn 76 to 99, Ag 100 to 111, Au 112 to 117 and Tl 118 to 121. These are the relaxed atoms nearest to the defect, and any others that moved far or hold much spin, with the moments that VASP found in their spheres.

| Atom | From the defect (Å) | Offset x, y, z (Å) | Moved (Å) | Moment (μB) |
|---|---|---|---|---|
| H1 (the defect's) | 0.00 | 0.00 0.00 0.00 |  | 0.04 |
| Au114 | 1.70 | −0.67 −1.57 −0.01 | 0.21 | 0.34 |
| Au113 | 1.76 | 0.74 1.59 −0.03 | 0.16 | 0.21 |
| F56 | 2.66 | 2.26 0.72 −1.21 | 0.14 | 0.04 |
| F32 | 2.76 | 0.99 −2.23 −1.27 | 0.22 | 0.07 |
| F29 | 2.77 | −2.34 −0.86 1.21 | 0.24 | 0.07 |
| F53 | 2.80 | −0.79 2.43 1.15 | 0.17 | 0.04 |
| F66 | 2.85 | 0.02 0.06 2.85 | 0.03 | 0.00 |
| F7 | 2.96 | 0.04 0.01 −2.96 | 0.03 | 0.00 |
| F26 | 3.25 | 1.48 −2.27 1.79 | 0.02 | 0.00 |
| F23 | 3.26 | −2.65 −0.46 −1.85 | 0.03 | 0.00 |
| F47 | 3.27 | −1.34 2.35 −1.84 | 0.04 | 0.00 |
| F14 | 3.29 | 2.69 0.53 1.80 | 0.04 | 0.00 |
| K75 | 3.29 | −2.97 1.41 0.03 | 0.08 | 0.00 |

VASP's levels round the last filled one were these, in eV.

```
 spin component 1
 k-point     1 :       0.2300   -0.2300    0.2920
  band No.  band energies     occupation
    524       1.1113      1.00000
    525       1.1483      1.00000
    526       1.1995      1.00000
    527       1.2889      1.00000
    528       1.8353      1.00000
    529       2.5247      1.00000
    530       3.7453      0.00000
    531       3.8555      0.00000
    532       4.1072      0.00000
    533       4.3529      0.00000
    534       4.4452      0.00000
    535       4.6917      0.00000
 spin component 2
 k-point     1 :       0.2300   -0.2300    0.2920
  band No.  band energies     occupation
    523       1.0788      1.00000
    524       1.1114      1.00000
    525       1.1486      1.00000
    526       1.1997      1.00000
    527       1.2891      1.00000
    528       1.8361      1.00000
    529       3.1758      0.00000
    530       3.7796      0.00000
    531       3.9116      0.00000
    532       4.2872      0.00000
    533       4.3705      0.00000
    534       4.4879      0.00000
```

The mean potential at the atoms differs from the perfect cell's so that −0.015 eV is added to each, and the perfect cell's highest filled level, 1.823 eV, is taken away. The shares are from VASP's projections on the atoms.

| Spin | Band | Level (eV) | Filling | Atoms spanned | Largest shares |
|---|---|---|---|---|---|
| up | 529 | 0.69 | 1.00 | 4.8 | Au114 35%, Au113 25%, F29 7% |
| up | 530 | 1.91 | 0.00 | 18 | Au112 19%, Au117 6%, Ag100 5% |
| down | 528 | 0.00 | 1.00 | 4.1 | Au115 30%, Au117 28%, Au116 27% |
| down | 529 | 1.34 | 0.00 | 4.9 | Au114 36%, Au113 25%, F29 6% |

E_defect − E_perfect = −1438.0967 − (−1435.2602) = −2.836 eV.

With the second sampling of k the same atoms gave this.

```
   1 F= -.14382906E+04 E0= -.14382906E+04  d E =-.918315E-16  mag=     1.0000
```

There the difference is −1438.2906 − (−1435.2788) = −3.012 eV. The error bar is √(0.175² + 0.002²), which is rounded to 0.18 eV.

Against the pure elements, with E_F = 0, E_f = −2.836 − (−3.410) = 0.57 ± 0.18 eV. It becomes 0.57 − (−1.27) = 1.84 eV when fixed by the rival phases.

##### Charge −1

VASP printed this energy after each step of the relaxation, in eV, and then these last iterations.

```
   1 F= -.14340822E+04 E0= -.14340822E+04  d E =-.130963E-05  mag=     0.0000
   1 F= -.14345899E+04 E0= -.14345899E+04  d E =-.143459E+04  mag=    -0.0000
   2 F= -.14349746E+04 E0= -.14349746E+04  d E =-.143497E+04  mag=    -0.0000
   3 F= -.14351124E+04 E0= -.14351124E+04  d E =-.143511E+04  mag=    -0.0000
   4 F= -.14351576E+04 E0= -.14351576E+04  d E =-.143516E+04  mag=     0.0000
   5 F= -.14351793E+04 E0= -.14351793E+04  d E =-.143518E+04  mag=     0.0000
   6 F= -.14351898E+04 E0= -.14351898E+04  d E =-.143519E+04  mag=     0.0000
   7 F= -.14352283E+04 E0= -.14352283E+04  d E =-.143523E+04  mag=     0.0000
   8 F= -.14352728E+04 E0= -.14352728E+04  d E =-.143527E+04  mag=    -0.0000
   9 F= -.14352990E+04 E0= -.14352990E+04  d E =-.143530E+04  mag=     0.0000
  10 F= -.14351853E+04 E0= -.14351853E+04  d E =-.143519E+04  mag=     0.0000
  11 F= -.14353207E+04 E0= -.14353207E+04  d E =-.143532E+04  mag=    -0.0000
  12 F= -.14353436E+04 E0= -.14353436E+04  d E =-.143534E+04  mag=    -0.0000
  13 F= -.14353567E+04 E0= -.14353567E+04  d E =-.143536E+04  mag=     0.0000
  14 F= -.14353478E+04 E0= -.14353478E+04  d E =-.143535E+04  mag=     0.0000
  15 F= -.14353695E+04 E0= -.14353695E+04  d E =-.143537E+04  mag=     0.0000
  16 F= -.14353693E+04 E0= -.14353693E+04  d E =-.143537E+04  mag=     0.0000
  17 F= -.14353557E+04 E0= -.14353557E+04  d E =-.143536E+04  mag=    -0.0000
  18 F= -.14353664E+04 E0= -.14353664E+04  d E =-.143537E+04  mag=     0.0000
  19 F= -.14353619E+04 E0= -.14353619E+04  d E =-.143536E+04  mag=     0.0000
  20 F= -.14353889E+04 E0= -.14353889E+04  d E =-.143539E+04  mag=     0.0000
  21 F= -.14353775E+04 E0= -.14353775E+04  d E =-.143538E+04  mag=    -0.0000
  22 F= -.14353906E+04 E0= -.14353906E+04  d E =-.143539E+04  mag=    -0.0000
  23 F= -.14351343E+04 E0= -.14351343E+04  d E =-.143513E+04  mag=    -0.0000
  24 F= -.14353976E+04 E0= -.14353976E+04  d E =-.143540E+04  mag=    -0.0000
  25 F= -.14354005E+04 E0= -.14354005E+04  d E =-.143540E+04  mag=     0.0000
  26 F= -.14354052E+04 E0= -.14354052E+04  d E =-.143541E+04  mag=     0.0000
  27 F= -.14353992E+04 E0= -.14353992E+04  d E =-.143540E+04  mag=     0.0000
  28 F= -.14354073E+04 E0= -.14354073E+04  d E =-.143541E+04  mag=     0.0000
  29 F= -.14353477E+04 E0= -.14353477E+04  d E =-.143535E+04  mag=     0.0000
  30 F= -.14354091E+04 E0= -.14354091E+04  d E =-.143541E+04  mag=     0.0000
  31 F= -.14354142E+04 E0= -.14354142E+04  d E =-.143541E+04  mag=     0.0000
  32 F= -.14354122E+04 E0= -.14354122E+04  d E =-.143541E+04  mag=    -0.0000
   1 F= -.14354141E+04 E0= -.14354141E+04  d E =-.896213E-15  mag=    -0.0000
   1 F= -.14354040E+04 E0= -.14354040E+04  d E =-.490968E-32  mag=    -0.0000
   1 F= -.14354156E+04 E0= -.14354156E+04  d E =-.239637E-38  mag=    -0.0000
   1 F= -.14354092E+04 E0= -.14354092E+04  d E =-.678054E-18  mag=     0.0000
   1 F= -.14354184E+04 E0= -.14354184E+04  d E =-.287862E-13  mag=    -0.0000
   1 F= -.14354144E+04 E0= -.14354144E+04  d E =-.170165E-33  mag=     0.0000

       N       E                     dE             d eps       ncg     rms          rms(c)
DAV:   1    -0.143541438362E+04   -0.14354E+04   -0.11012E-04  1136   0.251E-02    0.120E-02
DAV:   2    -0.143541438593E+04   -0.23182E-05   -0.24625E-05  1136   0.117E-02    0.110E-02
DAV:   3    -0.143541438678E+04   -0.84352E-06   -0.54759E-06  1136   0.458E-03
   1 F= -.14354144E+04 E0= -.14354144E+04  d E =-.170165E-33  mag=     0.0000

  free  energy   TOTEN  =     -1435.41438678 eV
  energy  without entropy=    -1435.41438678  energy(sigma->0) =    -1435.41438678
```

It has 2 electrons more than the nominal charges would give. It started from PET-MAD's structure, with the bonds round one or two ions bent to hold the extra charge, slightly shaken. In 39 steps F fell by 1.33 eV, E0 ended at −1435.4144 eV, and the largest force ended at 0.115 eV/Å. The cell's moment is 0.00 μB. The relaxation and the second sampling of k took 141 min of wall time on 16 CPU cores.

Its atoms are H 1, F 2 to 73, K 74 to 75, Zn 76 to 99, Ag 100 to 111, Au 112 to 117 and Tl 118 to 121. These are the relaxed atoms nearest to the defect, and any others that moved far or hold much spin, with the moments that VASP found in their spheres.

| Atom | From the defect (Å) | Offset x, y, z (Å) | Moved (Å) | Moment (μB) |
|---|---|---|---|---|
| H1 (the defect's) | 0.00 | 0.00 0.00 0.00 |  | 0.00 |
| Au114 | 1.65 | −0.77 −1.46 0.02 | 0.63 | 0.00 |
| Au113 | 1.90 | 0.60 1.80 −0.06 | 0.17 | 0.00 |
| F32 | 2.68 | 1.42 −1.60 −1.62 | 0.63 | 0.00 |
| F56 | 2.81 | 2.18 1.21 −1.29 | 0.11 | 0.00 |
| F66 | 2.92 | −0.07 0.56 2.86 | 0.08 | 0.00 |
| F29 | 2.95 | −2.66 −0.20 1.27 | 0.50 | 0.00 |
| F26 | 2.97 | 1.51 −1.74 1.87 | 0.15 | 0.00 |
| F53 | 3.05 | −0.87 2.70 1.11 | 0.09 | 0.00 |
| Ag106 | 3.11 | 2.98 −0.90 −0.07 | 0.07 | 0.00 |
| F7 | 3.14 | 0.04 0.55 −3.09 | 0.09 | 0.00 |
| F23 | 3.28 | −2.66 0.08 −1.91 | 0.07 | 0.00 |
| F14 | 3.35 | 2.64 1.05 1.79 | 0.05 | 0.00 |
| Zn98 | 3.59 | 1.80 −0.21 3.10 | 0.08 | 0.00 |
| Ag103 | 3.69 | 1.54 −3.35 −0.09 | 0.33 | 0.00 |
| Ag107 | 6.87 | −2.88 1.78 5.98 | 0.40 | 0.00 |

These pairs are much closer than any of their kind in the perfect crystal: Ag–Au at 2.98 Å.

VASP's levels round the last filled one were these, in eV. The second spin's were the same.

```
 spin component 1
 k-point     1 :       0.2300   -0.2300    0.2920
  band No.  band energies     occupation
    524       1.0852      1.00000
    525       1.0916      1.00000
    526       1.1518      1.00000
    527       1.2578      1.00000
    528       1.8330      1.00000
    529       2.2820      1.00000
    530       3.7125      0.00000
    531       3.8623      0.00000
    532       4.1649      0.00000
    533       4.3308      0.00000
    534       4.4725      0.00000
    535       4.6938      0.00000
```

The mean potential at the atoms differs from the perfect cell's so that −0.021 eV is added to each, and the perfect cell's highest filled level, 1.823 eV, is taken away. The shares are from VASP's projections on the atoms.

| Band | Level (eV) | Filling | Atoms spanned | Largest shares |
|---|---|---|---|---|
| 529 | 0.44 | 1.00 | 3.7 | Au114 48%, Au113 15%, F29 6% |
| 530 | 1.87 | 0.00 | 16.5 | Au112 20%, Au117 6%, Ag109 6% |

VASP's potentials at the atoms were these, in eV.

```
       1 -35.9352       2 -81.3858       3 -81.3599       4 -81.2223       5 -82.4523
       6 -81.9272       7 -81.8361       8 -82.3828       9 -81.3045      10 -81.3975
      11 -81.2618      12 -81.9435      13 -81.8598      14 -81.3238      15 -81.3104
      16 -81.3682      17 -81.9597      18 -81.9654      19 -81.9213      20 -82.0362
      21 -81.2206      22 -81.4435      23 -81.2823      24 -81.8200      25 -81.8913
      26 -81.3992      27 -81.4310      28 -81.2641      29 -80.5818      30 -81.8836
      31 -81.8913      32 -80.6103      33 -81.2218      34 -81.3421      35 -81.5056
      36 -81.9231      37 -81.7595      38 -81.3422      39 -81.4057      40 -81.2240
      41 -82.0103      42 -81.8882      43 -81.9168      44 -82.0762      45 -81.1489
      46 -81.4079      47 -81.3205      48 -81.6712      49 -81.9474      50 -81.1900
      51 -81.3062      52 -81.2990      53 -81.9738      54 -81.9505      55 -81.8342
      56 -81.8927      57 -81.3308      58 -81.3769      59 -81.2660      60 -81.8566
      61 -81.8127      62 -81.4456      63 -81.3588      64 -81.2627      65 -81.9946
      66 -81.8623      67 -81.9414      68 -82.1295      69 -81.3160      70 -81.3925
      71 -81.1406      72 -81.9071      73 -81.8747      74 -13.1682      75 -13.0590
      76 -41.0773      77 -41.0222      78 -40.9514      79 -40.9734      80 -41.0074
      81 -40.8125      82 -40.9562      83 -40.9578      84 -40.8308      85 -41.0543
      86 -40.9333      87 -40.8384      88 -40.9898      89 -40.9471      90 -40.9495
      91 -40.9482      92 -41.0207      93 -41.0219      94 -40.9159      95 -40.8513
      96 -41.0067      97 -41.0236      98 -40.9163      99 -40.9136     100 -79.5452
     101 -80.3017     102 -79.3928     103 -79.6376     104 -79.4144     105 -79.5978
     106 -79.4851     107 -80.3016     108 -79.4796     109 -79.7378     110 -79.4534
     111 -79.5348     112 -76.0565     113 -75.4748     114 -74.4233     115 -75.0740
     116 -75.1361     117 -75.1714     118 -92.1335     119 -92.0817     120 -92.1149
     121 -92.1443
```

The point-charge model gives +0.157 eV for the images. Beyond 4.58 Å the 92 far atoms' potentials differ from the model's by −0.036 V, with a scatter of 0.090 V. So E_corr = 0.157 − (−1)(−0.036) = +0.120 eV.

E_defect − E_perfect = −1435.4144 − (−1435.2602) = −0.154 eV.

With the second sampling of k the same atoms gave this.

```
   1 F= -.14355985E+04 E0= -.14355985E+04  d E =-.901065E-15  mag=     0.0000
```

There the difference is −1435.5985 − (−1435.2788) = −0.320 eV. The error bar is √(0.165² + 0.090² + 0.008²), which is rounded to 0.19 eV.

Against the pure elements, with E_F = 0, E_f = −0.154 + (0.120) − (−3.410) + (−1)(1.663) = 1.71 ± 0.19 eV. It becomes 1.71 − (−1.27) = 2.98 eV when fixed by the rival phases.

##### Its transition levels

Its lowest states cross where E_F = (0.57 − (−0.33))/1 = 0.91 eV, from +1 to 0 and E_F = (1.71 − (0.57))/1 = 1.14 eV, from 0 to −1.

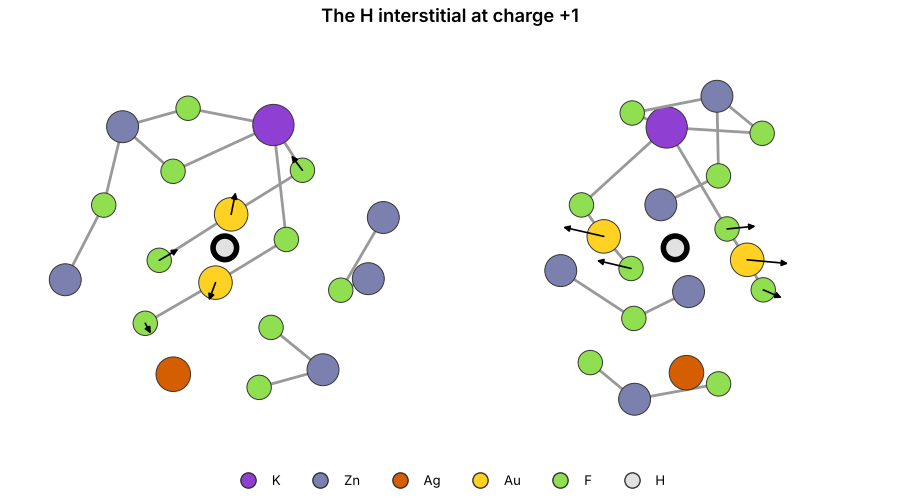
The relaxed atoms within 3.8 Å of the H interstitial at charge +1, in two views. The defect's own atom has a thick black ring. An arrow starts at an atom's new place and shows the move that brought it there, 6 times enlarged, where that is over 0.1 Å.

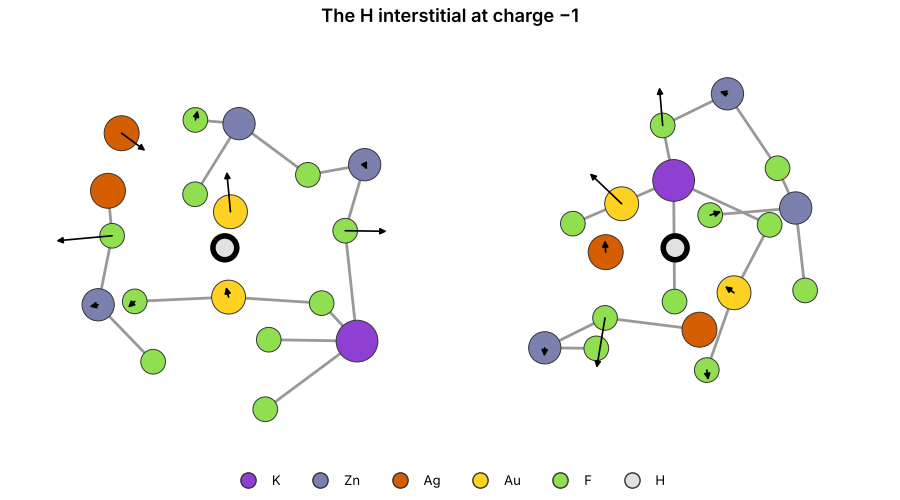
The relaxed atoms within 3.7 Å of the H interstitial at charge −1, in two views. The defect's own atom has a thick black ring. An arrow starts at an atom's new place and shows the move that brought it there, 2 times enlarged, where that is over 0.1 Å.

### All the dopants' energies

| Dopant | Charge | fixed by the rival phases (eV) | Error bar (eV) |
|---|---|---|---|
| Sc-on-Zn substitute | +1 | 0.81 | 0.05 |
| Ba-on-Au substitute | +1 | 0.76 | 0.19 |
| Ba-on-Au substitute | 0 | 1.74 | 0.03 |
| Ba-on-Au substitute | −1 | 2.21 | 0.23 |
| Li-on-Zn substitute | −1 | 0.41 | 0.05 |
| Ba-on-K substitute | +1 | 0.58 | 0.05 |
| Sr-on-Ag substitute | +1 | 0.80 | 0.05 |
| O-on-F substitute | 0 | 0.27 | 0.06 |
| O-on-F substitute | −1 | 0.77 | 0.04 |
| H interstitial | +1 | 0.93 | 0.24 |
| H interstitial | 0 | 1.84 | 0.18 |
| H interstitial | −1 | 2.98 | 0.19 |

These are for a Fermi level at the valence band's top. A value that stays negative at the crystal's own Fermi level means that the dopant would alloy with it, or form a compound that wasn't counted.

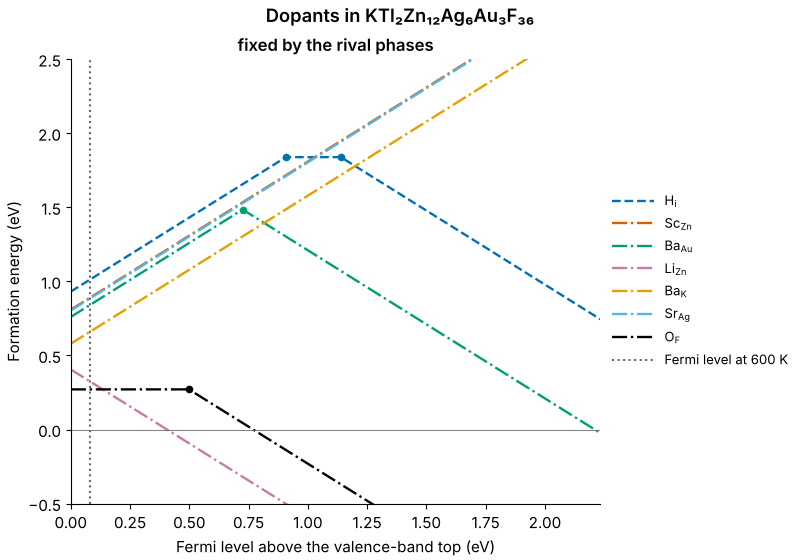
Each dopant's formation energy against the Fermi level, in the lowest of the charge states that gave an energy, at the chemical potentials that the neighbouring phases fix. A line's slope is the charge, and a dot is a transition level. Each dopant is as rich as its element and the binaries that were calculated allow, and its subscript is the site that it takes, or i between the sites. The dotted line is the Fermi level at which the undoped crystal is neutral at 600 K. Lines above 2.5 eV or below −0.5 eV are cut off.

| Dopant | Transition levels (eV above the valence band's top) |
|---|---|
| Sc-on-Zn substitute | +1 throughout, of the charges tried |
| Ba-on-Au substitute | (+1/−1) at 0.73 ± 0.15 |
| Li-on-Zn substitute | −1 throughout, of the charges tried |
| Ba-on-K substitute | +1 throughout, of the charges tried |
| Sr-on-Ag substitute | +1 throughout, of the charges tried |
| O-on-F substitute | (0/−1) at 0.50 ± 0.08 |
| H interstitial | (+1/0) at 0.91 ± 0.07; (0/−1) at 1.14 ± 0.09; at 0 the electron is mainly on a host Au |

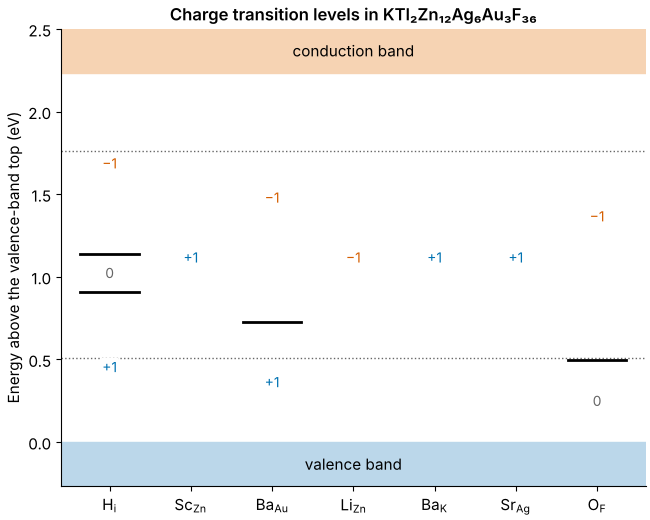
Each dopant's transition levels in the gap, as black bars, with the charge that it takes for a Fermi level between them. Only some charges were tried, so a level can be missing, most of all for a dear defect. One without a bar keeps one of those charges across the gap, and a range too narrow for a label has none. The band edges are HSE06's, and the dotted lines are those of r²SCAN+rVV10.

### What doping would give

For each dopant the neutrality of the crystal was solved again, with 1.0×10¹⁸ of its atoms per cm³ put in whether or not they would dissolve. The native defects reach equilibrium with them at 600 K, and all are then frozen and cooled to 300 K. Where native defects are cheap they take up a dopant's charge, and the carriers stay near the undoped crystal's, which has 9.1×10¹⁹ holes and under 1 electrons per cm³ when fixed by the rival phases.

| Dopant | Condition | Fermi level at 600 K (eV) | Commonest native defect (cm⁻³) | Fermi level at 300 K (eV) | Free holes (cm⁻³) | Free electrons (cm⁻³) | Self-trapped carriers (cm⁻³) | The sought free carrier, middle 68% of 150 draws from the error bars |
|---|---|---|---|---|---|---|---|---|
| Sc-on-Zn substitute | fixed by the rival phases | 0.08 | Ag-on-Au antisite, 1.3×10²¹ | 0.01 | 9.0×10¹⁹ | under 1 | under 1 | electrons, under 1 |
| Ba-on-Au substitute | fixed by the rival phases | 0.08 | Ag-on-Au antisite, 1.3×10²¹ | 0.01 | 9.0×10¹⁹ | under 1 | under 1 | electrons, under 1 |
| Li-on-Zn substitute | fixed by the rival phases | 0.08 | Ag-on-Au antisite, 1.3×10²¹ | 0.01 | 9.1×10¹⁹ | under 1 | under 1 | holes, 5.5×10¹⁹ to 1.6×10²⁰ |
| Ba-on-K substitute | fixed by the rival phases | 0.08 | Ag-on-Au antisite, 1.3×10²¹ | 0.01 | 9.0×10¹⁹ | under 1 | under 1 | electrons, under 1 |
| Sr-on-Ag substitute | fixed by the rival phases | 0.08 | Ag-on-Au antisite, 1.3×10²¹ | 0.01 | 9.0×10¹⁹ | under 1 | under 1 | electrons, under 1 |
| O-on-F substitute | fixed by the rival phases | 0.08 | Ag-on-Au antisite, 1.3×10²¹ | 0.01 | 9.1×10¹⁹ | under 1 | under 1 | holes, 5.1×10¹⁹ to 2.0×10²⁰ |
| H interstitial | fixed by the rival phases | 0.08 | Ag-on-Au antisite, 1.3×10²¹ | 0.01 | 9.0×10¹⁹ | under 1 | under 1 | electrons, under 1 |

### Limits

Each dopant was tried on one site, from one start for each charge, or from two spin states for a second carrier on an anion or in a d shell, and all of hydrogen's charges started from its neutral structure, with +1 also started as a proton on the one anion nearest to that. One that would rather sit elsewhere, or pair with a native defect, could compensate itself, and that wasn't tested. The error bars leave out the cell's size and the functional.

